# Simulated properties of LiGaPdI4, polymorph F2-1

The nominal charges in LiGaPdI4 are Li +1, Ga +1, Pd +2 and I -1. A structure search gave the polymorphs and their orderings their names. “The learned potential” is the interatomic potential of that search. Our DFT code, like VASP, is a plane-wave DFT code. These logs supplement a report on the compound, whose other calculations supply the inputs that aren't derived here.

F2-1, an ordered state, as relaxed in r²SCAN+rVV10 with no U, in fractional coordinates:
P1; a 8.445, b 8.445, c 24.172, α 90.0, β 89.8, γ 90.0
Li 0.504 0.221 0.752
Li 0.773 0.493 0.627
Li 0.236 0.502 0.874
Li 0.006 0.279 0.001
Li 0.507 0.222 0.252
Li 0.776 0.503 0.129
Li 0.235 0.494 0.377
Li 0.505 0.765 0.503
Ga 0.272 0.989 0.875
Ga 0.735 0.993 0.626
Ga 0.005 0.733 0.002
Ga 0.006 0.261 0.747
Ga 0.273 0.993 0.378
Ga 0.738 0.990 0.128
Ga 0.004 0.725 0.502
Ga 0.004 0.260 0.256
Pd 0.970 0.959 0.564
Pd 0.969 0.024 0.687
Pd 0.038 0.963 0.937
Pd 0.036 0.032 0.813
Pd 0.973 0.963 0.066
Pd 0.974 0.032 0.190
Pd 0.039 0.959 0.440
Pd 0.040 0.024 0.316
I 0.244 0.460 0.751
I 0.765 0.527 0.503
I 0.468 0.754 0.875
I 0.537 0.233 0.627
I 0.271 0.957 0.744
I 0.043 0.264 0.619
I 0.741 0.041 0.996
I 0.962 0.728 0.869
I 0.537 0.754 0.626
I 0.467 0.233 0.875
I 0.765 0.459 0.750
I 0.243 0.533 0.999
I 0.733 0.956 0.758
I 0.962 0.273 0.881
I 0.042 0.722 0.633
I 0.274 0.033 0.509
I 0.244 0.459 0.254
I 0.768 0.533 0.004
I 0.472 0.754 0.378
I 0.544 0.234 0.129
I 0.277 0.956 0.246
I 0.049 0.272 0.123
I 0.733 0.033 0.495
I 0.966 0.722 0.371
I 0.542 0.755 0.128
I 0.471 0.233 0.377
I 0.765 0.460 0.253
I 0.245 0.527 0.501
I 0.739 0.957 0.260
I 0.966 0.264 0.385
I 0.048 0.728 0.135
I 0.269 0.041 0.008
Li has 6 I at 2.90–3.03 Å; Ga has 2 or 3 I at 2.59–3.12 Å (uncounted ones from 3.18); Pd has 4 I at 2.66–3.02 Å.
By those neighbours, the Li polyhedra share edges with one another and form chains; no two Ga share an anion; the Pd polyhedra share edges with one another and form chains. All the bonds between cations and anions together form a three-dimensional network.

A calculation below may use another cell or other axes, or relax the structure again.

## Magnetism of LiGaPdI4, polymorph F2-1

These runs look for the magnetic ground state. They fix a Hubbard U, try several fillings of the open shells, and go on to compare spin orders where there are any to compare.

Starting structure, polymorph F2-1, as r²SCAN+rVV10 relaxed it
atoms  volume (Å³ an atom)
56     30.784

Our DFT code, linear response in r²SCAN+U, polymorph F2-1, in a first state, with U in = Pd 4.0 eV, cell repeated 1×1×1
Crystal: 56 atoms, lattice volume = 1723.893 Å³
Pd (atom 16 and its equivalents): n₀ = 9.4568, χ₀ = -0.1702 eV⁻¹, χ = -0.0858 eV⁻¹, U = 5.762 eV
Pd (atom 17 and its equivalents): n₀ = 9.4526, χ₀ = -0.1712 eV⁻¹, χ = -0.0860 eV⁻¹, U = 5.761 eV
Pd (atom 18 and its equivalents): n₀ = 9.4577, χ₀ = -0.1669 eV⁻¹, χ = -0.0847 eV⁻¹, U = 5.798 eV
Pd (atom 19 and its equivalents): n₀ = 9.4588, χ₀ = -0.1720 eV⁻¹, χ = -0.0864 eV⁻¹, U = 5.747 eV
Pd (atom 20 and its equivalents): n₀ = 9.4576, χ₀ = -0.1670 eV⁻¹, χ = -0.0847 eV⁻¹, U = 5.800 eV
Pd (atom 21 and its equivalents): n₀ = 9.4585, χ₀ = -0.1721 eV⁻¹, χ = -0.0864 eV⁻¹, U = 5.742 eV
Pd (atom 22 and its equivalents): n₀ = 9.4565, χ₀ = -0.1703 eV⁻¹, χ = -0.0858 eV⁻¹, U = 5.757 eV
Pd (atom 23 and its equivalents): n₀ = 9.4521, χ₀ = -0.1715 eV⁻¹, χ = -0.0861 eV⁻¹, U = 5.757 eV

U by element, polymorph F2-1. The U used comes from the state before the last search, as the mean over that element's sites, and the last column is how far it moves when recalculated in that search's lowest state
element  U used (eV)  from             change (eV)
Pd       5.77         linear response  no usable value

Occupation-matrix control in r²SCAN+U, polymorph F2-1, Pd with 8 electrons: 12 of 12 starts converged, and the lowest 12 end within 1 meV an ion of each other
above lowest (eV an ion)  gap (eV)  moments (μB)
0.0000                    0.76      Pd |m| 0.00 to 0.00

Our DFT code, U-ramping in r²SCAN+U, polymorph F2-1 (some columns)
ramp step   1: up U = 0.0000 eV  F+E_penalty+E_count = -328784.78476088 eV  (n_scf = 19, accepted)
ramp step   2: up U = 0.2500 eV  F+E_penalty+E_count = -328784.19830587 eV  (n_scf = 10, accepted)
ramp step   3: up U = 0.5000 eV  F+E_penalty+E_count = -328783.61839097 eV  (n_scf = 10, accepted)
ramp step   4: up U = 1.0000 eV  F+E_penalty+E_count = -328782.47815049 eV  (n_scf = 11, accepted)
ramp step   5: up U = 1.5000 eV  F+E_penalty+E_count = -328781.36397490 eV  (n_scf = 11, accepted)
ramp step   6: up U = 2.2500 eV  F+E_penalty+E_count = -328779.74142061 eV  (n_scf = 12, accepted)
ramp step   7: up U = 3.0000 eV  F+E_penalty+E_count = -328778.17703921 eV  (n_scf = 12, accepted)
ramp step   8: up U = 3.7500 eV  F+E_penalty+E_count = -328776.67042495 eV  (n_scf = 12, accepted)
ramp step   9: up U = 4.5000 eV  F+E_penalty+E_count = -328775.22104740 eV  (n_scf = 12, accepted)
ramp step  10: up U = 5.2500 eV  F+E_penalty+E_count = -328773.82823269 eV  (n_scf = 12, accepted)
ramp step  11: up U = 5.7700 eV  F+E_penalty+E_count = -328772.89532079 eV  (n_scf = 11, accepted)

The routes to the ground state at that U, polymorph F2-1. Each is named for its start, which the run is free to leave. The fillings tried have the nominal charge's count of electrons, or one within an electron of it. Where none of them beat the state that the search began with, an element's lowest filling is that state's
route                          E (eV)         gap (eV)  moments (μB)
lowest of all                  -328772.89532  0.764     Pd -0.00,-0.00,-0.00,+0.00,-0.00,+0.00,-0.00,-0.00
each element's lowest filling  -328772.89532  0.764     Pd -0.00,+0.00,+0.00,-0.00,-0.00,+0.00,+0.00,-0.00
Our code's search              -328772.89532  0.764     Pd +0.00,+0.00,+0.00,+0.00,+0.00,+0.00,+0.00,+0.00
U-ramping                      -328772.89532  0.764     Pd +0.00,-0.00,-0.00,+0.00,-0.00,-0.00,+0.00,-0.00

### Limits

An order is the lowest only among the collinear ones that were tried, and on the one state of the open shells that they started from. Any temperature is for classical spins with fitted couplings. For an open f shell that isn't half filled, those leave out the shell's large anisotropy, and the temperature is no prediction.

## Charges and bonding of LiGaPdI4 in polymorph F2-1

It is one ordered structure, in space group P1.

Bader's analysis divides space at the surfaces across which the electron density has no gradient, so that each nucleus has a basin. The basins were found in the density of all electrons, rebuilt from the projector-augmented waves, with the weights of Yu and Trinkle in critic2. The smooth valence density was then added up in them, since a grid can't resolve the cusps at the nuclei.

The cell has 56 atoms, and these vectors in Å, which fix the axes x, y and z and all fractional coordinates: a₁ = (8.4448, -0.0012, -0.0030); a₂ = (-0.0030, 8.4452, 0.0039); a₃ = (-0.0564, -0.0074, 24.1718). The density is that of r²SCAN+rVV10 in VASP at 600 eV, on a 2×2×1 mesh of k-points, and is tabulated on a grid of 144×144×432 points.

```
       N       E                     dE             d eps       ncg     rms          rms(c)
DAV:   1    -0.110631175600E+04   -0.11063E+04   -0.15022E+01  3404   0.143E+01    0.973E+00
DAV:   2    -0.110603309309E+04    0.27866E+00   -0.16409E+00  3848   0.114E+01    0.672E+00
DAV:   3    -0.110605535551E+04   -0.22262E-01   -0.44374E-01  3596   0.435E+00    0.462E+00
DAV:   4    -0.110606714490E+04   -0.11789E-01   -0.13639E-01  4400   0.122E+00    0.392E+00
DAV:   5    -0.110606966742E+04   -0.25225E-02   -0.81798E-02  4108   0.122E+00    0.315E+00
DAV:   6    -0.110606535092E+04    0.43165E-02   -0.25559E-02  3904   0.123E+00    0.947E-01
DAV:   7    -0.110606715004E+04   -0.17991E-02   -0.81000E-03  3712   0.958E-01    0.949E-01
DAV:   8    -0.110606469659E+04    0.24535E-02   -0.49750E-03  4048   0.530E-01    0.214E-01
DAV:   9    -0.110606466563E+04    0.30961E-04   -0.28486E-03  3624   0.138E-01    0.181E-01
DAV:  10    -0.110606494037E+04   -0.27474E-03   -0.97869E-04  3656   0.141E-01    0.167E-01
DAV:  11    -0.110606448946E+04    0.45091E-03   -0.21178E-04  3032   0.621E-02    0.187E-01
DAV:  12    -0.110606520046E+04   -0.71100E-03   -0.38545E-05  2008   0.393E-02    0.303E-01
DAV:  13    -0.110606462805E+04    0.57241E-03   -0.21795E-05  1848   0.416E-02    0.115E-01
DAV:  14    -0.110606496995E+04   -0.34189E-03   -0.11558E-05  1824   0.268E-02    0.136E-01
DAV:  15    -0.110606480002E+04    0.16993E-03   -0.74849E-06  1776   0.194E-02    0.118E-02
DAV:  16    -0.110606480502E+04   -0.50052E-05   -0.59293E-06  1776   0.114E-02
   1 F= -.11060648E+04 E0= -.11060648E+04  d E =-.333416E-42
```

This is critic2's table, with the atoms in order of atomic number. Volumes are in bohr³, each of 0.14818 Å³. The last column has the valence electrons in each basin, and the columns cp, ncp and mult, which label the sites, aren't used. Nor are Pop and Lap, the sums of the whole density and its Laplacian, which the cusps spoil.

```
* Integrated atomic properties
# Integrable properties 1 to 4
# Id   cp   ncp   Name  Z   mult     Volume            Pop             Lap          electrons
  1    1    1      Li   3   --   2.86942413E+01  2.09568256E+00 -8.84236628E-02  2.09588592E+00
  2    2    2      Li   3   --   2.85772419E+01  2.09664711E+00 -1.12622056E-01  2.09626684E+00
  3    3    3      Li   3   --   2.86775864E+01  2.09585605E+00  1.63963144E-01  2.09588363E+00
  4    4    4      Li   3   --   2.71088851E+01  2.09912379E+00 -5.90197763E-01  2.09886591E+00
  5    5    5      Li   3   --   2.87455336E+01  2.09773059E+00  3.02019668E-02  2.09554433E+00
  6    6    6      Li   3   --   2.87268113E+01  2.09528274E+00 -6.73346844E-02  2.09583080E+00
  7    7    7      Li   3   --   2.86265609E+01  2.09763979E+00 -5.26584542E-01  2.09623470E+00
  8    8    8      Li   3   --   2.86759144E+01  2.09591158E+00  1.32003267E-02  2.09594056E+00
  9    9    9      Ga   31  --   9.59533505E+01  2.94739677E+01  5.86173094E-01  1.20559297E+01
  10   10   10     Ga   31  --   9.52443251E+01  2.98085861E+01 -8.60722765E-02  1.20559355E+01
  11   11   11     Ga   31  --   9.57513921E+01  2.91707973E+01  7.88704895E-01  1.20490410E+01
  12   12   12     Ga   31  --   9.48362075E+01  2.93514598E+01 -1.34107157E-01  1.20564442E+01
  13   13   13     Ga   31  --   9.52812229E+01  2.95318506E+01  3.71683446E-01  1.20557162E+01
  14   14   14     Ga   31  --   9.59829572E+01  2.87525113E+01  3.60698558E-02  1.20558505E+01
  15   15   15     Ga   31  --   9.50161430E+01  2.90171614E+01  2.12911134E-01  1.20531966E+01
  16   16   16     Ga   31  --   9.49413090E+01  2.86866147E+01 -9.58194862E-01  1.20564630E+01
  17   17   17     Pd   46  --   1.28966634E+02  4.46059133E+01  7.83219645E-03  1.81248532E+01
  18   18   18     Pd   46  --   1.28635396E+02  4.45061677E+01 -1.54456226E-01  1.81240233E+01
  19   19   19     Pd   46  --   1.29254736E+02  4.47228791E+01 -1.13358628E-01  1.81614608E+01
  20   20   20     Pd   46  --   1.30053994E+02  4.46712127E+01  4.50747361E-02  1.81159052E+01
  21   21   21     Pd   46  --   1.29208110E+02  4.47295479E+01  9.67008182E-02  1.81607876E+01
  22   22   22     Pd   46  --   1.30116364E+02  4.46313500E+01 -1.96450392E-01  1.81156578E+01
  23   23   23     Pd   46  --   1.29048698E+02  4.50155063E+01  7.70562942E-02  1.81245420E+01
  24   24   24     Pd   46  --   1.28738011E+02  4.44981488E+01  6.96451281E-02  1.81235181E+01
  25   25   25     I    53  --   3.21928920E+02  5.19870881E+01  2.75751369E-01  7.52517369E+00
  26   26   26     I    53  --   3.22071335E+02  5.44878375E+01  2.23392249E-01  7.52994574E+00
  27   27   27     I    53  --   3.33370684E+02  5.17390851E+01  3.58798983E-02  7.46660746E+00
  28   28   28     I    53  --   3.21590377E+02  5.18488232E+01  5.50977762E-01  7.52929899E+00
  29   29   29     I    53  --   2.73646915E+02  5.54054879E+01 -2.77977357E-01  7.32649632E+00
  30   30   30     I    53  --   2.73236460E+02  5.19754729E+01 -3.81619332E-01  7.33008148E+00
  31   31   31     I    53  --   2.83117284E+02  5.25891018E+01 -7.69481626E-01  7.30884895E+00
  32   32   32     I    53  --   2.76519250E+02  5.17100234E+01 -1.85143953E-01  7.32368082E+00
  33   33   33     I    53  --   3.22069852E+02  5.16923171E+01  6.74920859E-01  7.53029304E+00
  34   34   34     I    53  --   3.27046961E+02  5.22820078E+01  1.96626644E-02  7.53727076E+00
  35   35   35     I    53  --   3.22100319E+02  5.60390970E+01  3.58906672E-01  7.53060391E+00
  36   36   36     I    53  --   3.27645951E+02  5.21685371E+01  3.04974589E-01  7.52073328E+00
  37   37   37     I    53  --   2.75251971E+02  5.14899855E+01 -4.30264069E-01  7.33172374E+00
  38   38   38     I    53  --   2.73599510E+02  5.16135760E+01  4.15619191E-01  7.41831197E+00
  39   39   39     I    53  --   2.73672886E+02  5.26242467E+01 -6.04710032E-01  7.32940786E+00
  40   40   40     I    53  --   2.74559977E+02  5.16013485E+01 -5.42468701E-01  7.33387365E+00
  41   41   41     I    53  --   3.22693804E+02  6.19633674E+01  9.78142821E-01  7.52943419E+00
  42   42   42     I    53  --   3.27540412E+02  5.20647020E+01  3.45972105E-01  7.52068181E+00
  43   43   43     I    53  --   3.22842349E+02  5.18669912E+01  4.75931292E-01  7.52765756E+00
  44   44   44     I    53  --   3.27520601E+02  5.18201276E+01  1.98410395E+00  7.53541694E+00
  45   45   45     I    53  --   2.75949680E+02  5.17450976E+01  2.10577277E-01  7.33185059E+00
  46   46   46     I    53  --   2.73908454E+02  6.38537044E+01 -1.78929933E+00  7.41687833E+00
  47   47   47     I    53  --   2.74657484E+02  5.17781486E+01 -7.55287268E-02  7.33415425E+00
  48   48   48     I    53  --   2.73929508E+02  5.34781702E+01 -9.88723117E-01  7.32998953E+00
  49   49   49     I    53  --   3.33691720E+02  5.19069581E+01  1.12929484E+00  7.46648361E+00
  50   50   50     I    53  --   3.22050929E+02  5.19046318E+01  2.08780943E+00  7.52968807E+00
  51   51   51     I    53  --   3.22660235E+02  5.30651405E+01 -3.31611487E-01  7.52468006E+00
  52   52   52     I    53  --   3.22022104E+02  5.20124512E+01 -1.04993931E-01  7.53007911E+00
  53   53   53     I    53  --   2.74082788E+02  5.15538292E+01 -2.75024994E-01  7.32639164E+00
  54   54   54     I    53  --   2.73818459E+02  7.19216811E+01 -4.39088195E-01  7.33055913E+00
  55   55   55     I    53  --   2.76780427E+02  6.10698952E+01 -2.20550636E+00  7.32437725E+00
  56   56   56     I    53  --   2.82958012E+02  5.23838384E+01 -1.41890535E-01  7.30954655E+00
------------------------------------------------------------------------------------------------
  Sum                            1.16333972E+04  2.33359032E+03 -1.83348725E-10  4.95999998E+02
```

critic2 took 46.7 s, reading the grids included, with 16 threads (AMD EPYC).

The basins hold 496.000 of the cell's 496 valence electrons, and fill 1723.89 of its 1723.89 Å³. An atom's charge is the valence count that the calculation gives it, less the electrons N in its basin. Its radius is that of a sphere of the basin's volume.

| Site | Atoms | Fractional position | Valence | N | Charge (e) | Volume (Å³) | Radius (Å) |
| --- | --- | --- | --- | --- | --- | --- | --- |
| Li1 | 1 | 0.504 0.779 0.248 | 3 | 2.096 | +0.904 | 4.25 | 1.01 |
| Li2 | 1 | 0.773 0.507 0.373 | 3 | 2.096 | +0.904 | 4.23 | 1.00 |
| Li3 | 1 | 0.236 0.498 0.126 | 3 | 2.096 | +0.904 | 4.25 | 1.00 |
| Li4 | 1 | 0.006 0.721 0.999 | 3 | 2.099 | +0.901 | 4.02 | 0.99 |
| Li5 | 1 | 0.507 0.778 0.748 | 3 | 2.095 | +0.905 | 4.26 | 1.01 |
| Li6 | 1 | 0.776 0.497 0.871 | 3 | 2.096 | +0.904 | 4.26 | 1.01 |
| Li7 | 1 | 0.235 0.506 0.623 | 3 | 2.096 | +0.904 | 4.24 | 1.00 |
| Li8 | 1 | 0.505 0.235 0.497 | 3 | 2.096 | +0.904 | 4.25 | 1.00 |
| Ga1 | 1 | 0.272 0.011 0.125 | 13 | 12.056 | +0.944 | 14.22 | 1.50 |
| Ga2 | 1 | 0.735 0.007 0.374 | 13 | 12.056 | +0.944 | 14.11 | 1.50 |
| Ga3 | 1 | 0.005 0.267 0.998 | 13 | 12.049 | +0.951 | 14.19 | 1.50 |
| Ga4 | 1 | 0.006 0.739 0.253 | 13 | 12.056 | +0.944 | 14.05 | 1.50 |
| Ga5 | 1 | 0.273 0.007 0.622 | 13 | 12.056 | +0.944 | 14.12 | 1.50 |
| Ga6 | 1 | 0.738 0.010 0.872 | 13 | 12.056 | +0.944 | 14.22 | 1.50 |
| Ga7 | 1 | 0.004 0.275 0.498 | 13 | 12.053 | +0.947 | 14.08 | 1.50 |
| Ga8 | 1 | 0.004 0.740 0.744 | 13 | 12.056 | +0.944 | 14.07 | 1.50 |
| Pd1 | 1 | 0.970 0.041 0.436 | 18 | 18.125 | -0.125 | 19.11 | 1.66 |
| Pd2 | 1 | 0.969 0.976 0.313 | 18 | 18.124 | -0.124 | 19.06 | 1.66 |
| Pd3 | 1 | 0.038 0.037 0.063 | 18 | 18.162 | -0.162 | 19.15 | 1.66 |
| Pd4 | 1 | 0.036 0.968 0.187 | 18 | 18.116 | -0.116 | 19.27 | 1.66 |
| Pd5 | 1 | 0.973 0.037 0.934 | 18 | 18.161 | -0.161 | 19.15 | 1.66 |
| Pd6 | 1 | 0.974 0.968 0.810 | 18 | 18.116 | -0.116 | 19.28 | 1.66 |
| Pd7 | 1 | 0.039 0.041 0.560 | 18 | 18.125 | -0.125 | 19.12 | 1.66 |
| Pd8 | 1 | 0.040 0.976 0.684 | 18 | 18.123 | -0.123 | 19.08 | 1.66 |
| I1 | 1 | 0.244 0.540 0.249 | 7 | 7.525 | -0.525 | 47.70 | 2.25 |
| I2 | 1 | 0.765 0.473 0.497 | 7 | 7.530 | -0.530 | 47.73 | 2.25 |
| I3 | 1 | 0.468 0.246 0.125 | 7 | 7.467 | -0.467 | 49.40 | 2.28 |
| I4 | 1 | 0.537 0.767 0.373 | 7 | 7.529 | -0.529 | 47.65 | 2.25 |
| I5 | 1 | 0.271 0.043 0.256 | 7 | 7.327 | -0.327 | 40.55 | 2.13 |
| I6 | 1 | 0.043 0.736 0.381 | 7 | 7.330 | -0.330 | 40.49 | 2.13 |
| I7 | 1 | 0.741 0.959 0.004 | 7 | 7.309 | -0.309 | 41.95 | 2.16 |
| I8 | 1 | 0.963 0.272 0.131 | 7 | 7.324 | -0.324 | 40.98 | 2.14 |
| I9 | 1 | 0.537 0.246 0.374 | 7 | 7.530 | -0.530 | 47.73 | 2.25 |
| I10 | 1 | 0.467 0.767 0.125 | 7 | 7.537 | -0.537 | 48.46 | 2.26 |
| I11 | 1 | 0.765 0.541 0.250 | 7 | 7.531 | -0.531 | 47.73 | 2.25 |
| I12 | 1 | 0.243 0.467 0.001 | 7 | 7.521 | -0.521 | 48.55 | 2.26 |
| I13 | 1 | 0.733 0.044 0.242 | 7 | 7.332 | -0.332 | 40.79 | 2.14 |
| I14 | 1 | 0.962 0.727 0.119 | 7 | 7.418 | -0.418 | 40.54 | 2.13 |
| I15 | 1 | 0.042 0.278 0.367 | 7 | 7.329 | -0.329 | 40.55 | 2.13 |
| I16 | 1 | 0.274 0.967 0.491 | 7 | 7.334 | -0.334 | 40.69 | 2.13 |
| I17 | 1 | 0.244 0.541 0.746 | 7 | 7.529 | -0.529 | 47.82 | 2.25 |
| I18 | 1 | 0.768 0.467 0.996 | 7 | 7.521 | -0.521 | 48.54 | 2.26 |
| I19 | 1 | 0.472 0.246 0.622 | 7 | 7.528 | -0.528 | 47.84 | 2.25 |
| I20 | 1 | 0.544 0.766 0.871 | 7 | 7.535 | -0.535 | 48.53 | 2.26 |
| I21 | 1 | 0.277 0.044 0.754 | 7 | 7.332 | -0.332 | 40.89 | 2.14 |
| I22 | 1 | 0.049 0.728 0.877 | 7 | 7.417 | -0.417 | 40.59 | 2.13 |
| I23 | 1 | 0.733 0.967 0.505 | 7 | 7.334 | -0.334 | 40.70 | 2.13 |
| I24 | 1 | 0.966 0.278 0.629 | 7 | 7.330 | -0.330 | 40.59 | 2.13 |
| I25 | 1 | 0.542 0.245 0.872 | 7 | 7.466 | -0.466 | 49.45 | 2.28 |
| I26 | 1 | 0.471 0.767 0.623 | 7 | 7.530 | -0.530 | 47.72 | 2.25 |
| I27 | 1 | 0.765 0.540 0.747 | 7 | 7.525 | -0.525 | 47.81 | 2.25 |
| I28 | 1 | 0.245 0.473 0.499 | 7 | 7.530 | -0.530 | 47.72 | 2.25 |
| I29 | 1 | 0.739 0.043 0.740 | 7 | 7.326 | -0.326 | 40.61 | 2.13 |
| I30 | 1 | 0.966 0.736 0.615 | 7 | 7.331 | -0.331 | 40.58 | 2.13 |
| I31 | 1 | 0.048 0.272 0.865 | 7 | 7.324 | -0.324 | 41.01 | 2.14 |
| I32 | 1 | 0.269 0.959 0.992 | 7 | 7.309 | -0.309 | 41.93 | 2.16 |

For an error bar the charges were found again in r²SCAN with lighter settings: 500 eV, a 2×2×1 mesh, a grid of 120×120×360 points and no rVV10.

```
* Integrated atomic properties
# Integrable properties 1 to 4
# Id   cp   ncp   Name  Z   mult     Volume            Pop             Lap          electrons
  1    1    1      Li   3   --   2.89033600E+01  2.09469076E+00 -1.24535811E+01  2.09608863E+00
  2    2    2      Li   3   --   2.87860421E+01  2.09669387E+00 -6.63823787E-01  2.09653375E+00
  3    3    3      Li   3   --   2.88982440E+01  2.09582213E+00 -7.59335169E-02  2.09626047E+00
  4    4    4      Li   3   --   2.73402880E+01  2.09834894E+00  4.94086156E-02  2.09946387E+00
  5    5    5      Li   3   --   2.89724592E+01  2.09561353E+00  4.31568577E-01  2.09590418E+00
  6    6    6      Li   3   --   2.89272755E+01  2.09561945E+00 -1.62100836E-01  2.09603775E+00
  7    7    7      Li   3   --   2.88424072E+01  2.09718596E+00 -3.95884717E-02  2.09652091E+00
  8    8    8      Li   3   --   2.88820937E+01  2.09608706E+00 -1.28111290E-01  2.09613835E+00
  9    9    9      Ga   31  --   9.57282028E+01  2.91529216E+01  2.21279645E+00  1.20484384E+01
  10   10   10     Ga   31  --   9.50385228E+01  2.92527151E+01  1.37386196E-02  1.20487664E+01
  11   11   11     Ga   31  --   9.55357345E+01  2.90489806E+01  2.36621975E-01  1.20416777E+01
  12   12   12     Ga   31  --   9.46189076E+01  2.94695798E+01  2.49006411E-02  1.20487871E+01
  13   13   13     Ga   31  --   9.50689945E+01  3.52268240E+01  1.03199616E+00  1.20484203E+01
  14   14   14     Ga   31  --   9.57586243E+01  2.87571632E+01  1.21634286E-01  1.20483497E+01
  15   15   15     Ga   31  --   9.48024511E+01  2.89903851E+01  1.59459527E-01  1.20458024E+01
  16   16   16     Ga   31  --   9.47198945E+01  2.87388162E+01 -2.84602393E-01  1.20487916E+01
  17   17   17     Pd   46  --   1.29076005E+02  4.52375690E+01  4.68967065E-01  1.81264644E+01
  18   18   18     Pd   46  --   1.28736533E+02  4.45091551E+01 -2.88357356E-01  1.81254632E+01
  19   19   19     Pd   46  --   1.29365542E+02  4.41884458E+01  3.41479022E-02  1.81631823E+01
  20   20   20     Pd   46  --   1.30182811E+02  4.50428896E+01  2.34516744E-01  1.81182944E+01
  21   21   21     Pd   46  --   1.29317599E+02  4.44669661E+01  7.33735853E-02  1.81625254E+01
  22   22   22     Pd   46  --   1.30246033E+02  4.45900281E+01 -3.02076349E-01  1.81181487E+01
  23   23   23     Pd   46  --   1.29159768E+02  4.45211244E+01 -2.25774788E-01  1.81263163E+01
  24   24   24     Pd   46  --   1.28842106E+02  4.64754012E+01  4.01519195E-01  1.81249021E+01
  25   25   25     I    53  --   3.21919250E+02  5.16970953E+01 -2.22233391E-01  7.52662864E+00
  26   26   26     I    53  --   3.22053232E+02  5.27302575E+01  1.57315522E+00  7.53149387E+00
  27   27   27     I    53  --   3.33391173E+02  5.18452617E+01 -7.94883211E+00  7.46802322E+00
  28   28   28     I    53  --   3.21582424E+02  5.19630368E+01  8.05595390E-01  7.53071035E+00
  29   29   29     I    53  --   2.73598497E+02  5.12707899E+01 -5.06044161E-01  7.32769096E+00
  30   30   30     I    53  --   2.73189670E+02  5.35459652E+01 -4.20983564E-01  7.33131143E+00
  31   31   31     I    53  --   2.83110613E+02  5.24277412E+01 -9.15277542E-01  7.31011129E+00
  32   32   32     I    53  --   2.76460125E+02  5.08341666E+01 -1.13211320E-01  7.32486703E+00
  33   33   33     I    53  --   3.22081423E+02  5.08120701E+01  4.03976442E-01  7.53189533E+00
  34   34   34     I    53  --   3.27070385E+02  3.01023049E+02  2.24984728E+01  7.53912483E+00
  35   35   35     I    53  --   3.22092208E+02  5.85430060E+01  6.56546236E-01  7.53204159E+00
  36   36   36     I    53  --   3.27635931E+02  5.38489163E+01  6.74874316E-01  7.52206466E+00
  37   37   37     I    53  --   2.75196343E+02  5.24672142E+01  1.50059235E-01  7.33282597E+00
  38   38   38     I    53  --   2.73482915E+02  5.14809016E+01 -4.10601853E+00  7.41903148E+00
  39   39   39     I    53  --   2.73619230E+02  5.23065133E+01 -8.48833172E-01  7.33067009E+00
  40   40   40     I    53  --   2.74523259E+02  6.20995643E+01 -1.98569025E+00  7.33516841E+00
  41   41   41     I    53  --   3.22708182E+02  5.19802927E+01 -2.67298472E-01  7.53101455E+00
  42   42   42     I    53  --   3.27525501E+02  5.21790757E+01  5.15450107E-01  7.52197690E+00
  43   43   43     I    53  --   3.22819430E+02  5.13880942E+01  5.88007802E-01  7.52909755E+00
  44   44   44     I    53  --   3.27535530E+02  5.27717089E+01 -7.87279994E-02  7.53706241E+00
  45   45   45     I    53  --   2.75887565E+02  5.14622729E+01 -2.07877931E-01  7.33294246E+00
  46   46   46     I    53  --   2.73783772E+02  5.21146026E+01 -5.61773823E-01  7.41766813E+00
  47   47   47     I    53  --   2.74618747E+02  5.78004987E+01 -1.62813474E+00  7.33535395E+00
  48   48   48     I    53  --   2.73886236E+02  5.14717641E+01 -8.34175546E-01  7.33125685E+00
  49   49   49     I    53  --   3.33736500E+02  5.20334429E+01  2.70497688E-01  7.46792448E+00
  50   50   50     I    53  --   3.22040646E+02  5.16492870E+01  1.16925410E+00  7.53114161E+00
  51   51   51     I    53  --   3.22648563E+02  5.56615231E+01  3.85713034E-01  7.52612005E+00
  52   52   52     I    53  --   3.21994712E+02  5.11801051E+01  1.28380752E+00  7.53156899E+00
  53   53   53     I    53  --   2.74039694E+02  5.14500525E+01 -6.92634173E-02  7.32756926E+00
  54   54   54     I    53  --   2.73782305E+02  5.14335450E+01 -2.79232069E-01  7.33189564E+00
  55   55   55     I    53  --   2.76711424E+02  5.10123024E+01 -6.16768313E-01  7.32559401E+00
  56   56   56     I    53  --   2.82921859E+02  5.21833479E+01 -2.35732949E-01  7.31088183E+00
------------------------------------------------------------------------------------------------
  Sum                            1.16333972E+04  2.55110649E+03 -1.62289904E-11  4.96000006E+02
```

critic2 took 32.0 s, reading the grids included, with 16 threads (Intel(R) Xeon(R) Processor).

Then they were found with those settings in the hybrid HSE06.

```
       N       E                     dE             d eps       ncg     rms          rms(c)
DAV:   1    -0.186841230921E+03   -0.18684E+03   -0.76042E+00  3120   0.124E+01    0.675E+00
DAV:   2    -0.187033723229E+03   -0.19249E+00   -0.16374E+00  3264   0.536E+00    0.603E+00
DAV:   3    -0.187024044918E+03    0.96783E-02   -0.14111E-01  3888   0.169E+00    0.571E+00
DAV:   4    -0.187026860915E+03   -0.28160E-02   -0.46573E-02  2928   0.755E-01    0.463E+00
DAV:   5    -0.187028158787E+03   -0.12979E-02   -0.46510E-03  1840   0.418E-01    0.365E+00
DAV:   6    -0.187028343690E+03   -0.18490E-03   -0.24343E-03  1472   0.292E-01    0.287E+00
DAV:   7    -0.187029087399E+03   -0.74371E-03   -0.39506E-03  1840   0.168E-01    0.220E+00
DAV:   8    -0.187029617259E+03   -0.52986E-03   -0.12519E-03  1440   0.113E-01    0.179E+00
DAV:   9    -0.187029952696E+03   -0.33544E-03   -0.47792E-04  1312   0.111E-01    0.138E+00
DAV:  10    -0.187030177069E+03   -0.22437E-03   -0.45285E-04  1280   0.941E-02    0.106E+00
DAV:  11    -0.187030338323E+03   -0.16125E-03   -0.42710E-04  1344   0.988E-02    0.824E-01
DAV:  12    -0.187030452676E+03   -0.11435E-03   -0.35493E-04  1280   0.844E-02    0.639E-01
DAV:  13    -0.187030536663E+03   -0.83987E-04   -0.30566E-04  1264   0.839E-02    0.502E-01
DAV:  14    -0.187030599335E+03   -0.62672E-04   -0.26673E-04  1216   0.724E-02
   1 F= -.18703060E+03 E0= -.18703060E+03  d E =-.281045E-13
```

```
* Integrated atomic properties
# Integrable properties 1 to 4
# Id   cp   ncp   Name  Z   mult     Volume            Pop             Lap          electrons
  1    1    1      Li   3   --   2.94517864E+01  2.10345647E+00 -1.30562331E+01  2.10456799E+00
  2    2    2      Li   3   --   2.93302152E+01  2.10543999E+00 -5.85988441E-01  2.10500680E+00
  3    3    3      Li   3   --   2.94414166E+01  2.10446389E+00 -1.53072289E-01  2.10462359E+00
  4    4    4      Li   3   --   2.78190938E+01  2.10679835E+00  1.75378209E-01  2.10762021E+00
  5    5    5      Li   3   --   2.95237971E+01  2.10436304E+00  3.44382445E-01  2.10436856E+00
  6    6    6      Li   3   --   2.94717447E+01  2.10425048E+00 -2.61448496E-01  2.10439001E+00
  7    7    7      Li   3   --   2.93854057E+01  2.10587503E+00  2.04025239E-02  2.10493765E+00
  8    8    8      Li   3   --   2.94328342E+01  2.10486645E+00 -1.46358575E-01  2.10464302E+00
  9    9    9      Ga   31  --   9.39664006E+01  2.90799102E+01  2.31252976E+00  1.19759778E+01
  10   10   10     Ga   31  --   9.32649371E+01  2.91785330E+01 -4.22405428E-01  1.19752323E+01
  11   11   11     Ga   31  --   9.37500241E+01  2.89752759E+01  1.19237560E-01  1.19684447E+01
  12   12   12     Ga   31  --   9.28651061E+01  2.93958126E+01  2.01690799E-01  1.19756050E+01
  13   13   13     Ga   31  --   9.32965866E+01  3.51525559E+01  1.46756132E-01  1.19749931E+01
  14   14   14     Ga   31  --   9.39976769E+01  2.86842610E+01  8.97403898E-03  1.19759654E+01
  15   15   15     Ga   31  --   9.30421352E+01  2.89165151E+01 -3.01540445E-02  1.19725636E+01
  16   16   16     Ga   31  --   9.29646074E+01  2.86649874E+01 -2.82349567E-01  1.19755476E+01
  17   17   17     Pd   46  --   1.30672455E+02  4.53011562E+01  4.86151189E-01  1.81893394E+01
  18   18   18     Pd   46  --   1.30350302E+02  4.45733258E+01 -2.85831415E-01  1.81889083E+01
  19   19   19     Pd   46  --   1.30975701E+02  4.42511404E+01  4.67118866E-02  1.82255474E+01
  20   20   20     Pd   46  --   1.31812314E+02  4.51069243E+01  2.70402787E-01  1.81816910E+01
  21   21   21     Pd   46  --   1.30929498E+02  4.45297327E+01  8.40635858E-02  1.82249219E+01
  22   22   22     Pd   46  --   1.31875495E+02  4.46539212E+01 -2.83320374E-01  1.81814588E+01
  23   23   23     Pd   46  --   1.30756097E+02  4.45846721E+01 -1.76605928E-01  1.81890882E+01
  24   24   24     Pd   46  --   1.30455922E+02  4.65395826E+01  4.15827633E-01  1.81883593E+01
  25   25   25     I    53  --   3.21919443E+02  5.17014854E+01 -1.99250782E-01  7.53131580E+00
  26   26   26     I    53  --   3.22068121E+02  5.27347784E+01  1.63824583E+00  7.53633010E+00
  27   27   27     I    53  --   3.33534788E+02  5.18518469E+01 -7.94916866E+00  7.47512079E+00
  28   28   28     I    53  --   3.21592831E+02  5.19675779E+01  1.89457152E+00  7.53556867E+00
  29   29   29     I    53  --   2.73382194E+02  5.12667940E+01 -4.47660625E-01  7.32361970E+00
  30   30   30     I    53  --   2.72985685E+02  5.35423037E+01 -6.41461934E-01  7.32762424E+00
  31   31   31     I    53  --   2.82960997E+02  5.24238632E+01 -8.72619434E-01  7.30605266E+00
  32   32   32     I    53  --   2.76227501E+02  5.08300796E+01 -5.82479937E-02  7.32058898E+00
  33   33   33     I    53  --   3.22090880E+02  5.08165142E+01  3.67933362E-01  7.53664129E+00
  34   34   34     I    53  --   3.27085519E+02  3.01027298E+02  2.20779332E+01  7.54400889E+00
  35   35   35     I    53  --   3.22089971E+02  5.85471932E+01  5.14828709E-01  7.53651248E+00
  36   36   36     I    53  --   3.27641203E+02  5.38534687E+01  7.42453013E-01  7.52688129E+00
  37   37   37     I    53  --   2.74994906E+02  5.24635520E+01  2.95154509E-01  7.32905344E+00
  38   38   38     I    53  --   2.73157066E+02  5.14751564E+01 -4.36782043E+00  7.41297352E+00
  39   39   39     I    53  --   2.73409816E+02  5.23025255E+01 -7.03154289E-01  7.32667442E+00
  40   40   40     I    53  --   2.74317817E+02  6.20956560E+01 -1.45803083E+00  7.33122488E+00
  41   41   41     I    53  --   3.22705194E+02  5.19845031E+01 -2.69415259E-01  7.53549335E+00
  42   42   42     I    53  --   3.27536007E+02  5.21836337E+01  5.23772633E-01  7.52678249E+00
  43   43   43     I    53  --   3.22830868E+02  5.13926195E+01  5.79543498E-01  7.53390419E+00
  44   44   44     I    53  --   3.27556066E+02  5.27765405E+01  2.61606258E-01  7.54209524E+00
  45   45   45     I    53  --   2.75685760E+02  5.14585751E+01  9.33377482E-02  7.32916425E+00
  46   46   46     I    53  --   2.73458679E+02  5.21089288E+01 -6.24238287E-01  7.41165146E+00
  47   47   47     I    53  --   2.74419272E+02  5.77966906E+01 -1.36862958E+00  7.33153695E+00
  48   48   48     I    53  --   2.73676675E+02  5.14678016E+01 -7.86368143E-01  7.32727513E+00
  49   49   49     I    53  --   3.33878164E+02  5.20400671E+01  2.67810599E-01  7.47501200E+00
  50   50   50     I    53  --   3.22057788E+02  5.16539584E+01  9.20463508E-01  7.53610875E+00
  51   51   51     I    53  --   3.22650674E+02  5.56659651E+01  4.75993876E-01  7.53086473E+00
  52   52   52     I    53  --   3.22008612E+02  5.11846501E+01  1.25032186E+00  7.53643491E+00
  53   53   53     I    53  --   2.73820607E+02  5.14460352E+01 -1.43226109E-02  7.32345922E+00
  54   54   54     I    53  --   2.73579063E+02  5.14298688E+01 -2.77058033E-01  7.32818393E+00
  55   55   55     I    53  --   2.76479815E+02  5.10082877E+01 -5.85345496E-01  7.32134715E+00
  56   56   56     I    53  --   2.82763710E+02  5.21793478E+01 -2.29918654E-01  7.30669981E+00
------------------------------------------------------------------------------------------------
  Sum                            1.16333972E+04  2.55110539E+03 -7.99494082E-11  4.96000006E+02
```

The error bar is the root of the sum of the squares of the two changes in each element's mean. It covers the settings and the choice between these two functionals, and not the choice of how to divide space. The runs have the same k-points, so it doesn't cover those either.

| Element | First run (e) | Lighter settings (e) | HSE06 (e) | ± |
| --- | --- | --- | --- | --- |
| Li | +0.904 | +0.903 | +0.895 | 0.008 |
| Ga | +0.945 | +0.953 | +1.026 | 0.073 |
| Pd | -0.131 | -0.133 | -0.196 | 0.063 |
| I | -0.429 | -0.431 | -0.431 | 0.001 |

Hirshfeld's rule divides space otherwise. It shares the density at each point among the atoms in proportion to their free, neutral densities, and usually gives smaller charges. Here it was applied to the smooth valence density of the first run.

```
* Integrated atomic properties
# Integrable properties 1 to 4
# Id   cp   ncp   Name  Z   mult     Volume            Pop             Lap          electrons
  1    1    1      Li   3   --   1.21917784E+02  2.96193982E+00  1.49342218E+00  2.92274168E+00
  2    2    2      Li   3   --   1.21245784E+02  2.96337866E+00  1.49294115E+00  2.92328935E+00
  3    3    3      Li   3   --   1.22684402E+02  2.96139802E+00  1.48592509E+00  2.92209731E+00
  4    4    4      Li   3   --   1.04317556E+02  2.98719811E+00  1.59251683E+00  2.94464787E+00
  5    5    5      Li   3   --   1.22541342E+02  2.96381847E+00  1.49419959E+00  2.92239477E+00
  6    6    6      Li   3   --   1.22915768E+02  2.96080487E+00  1.48887508E+00  2.92213108E+00
  7    7    7      Li   3   --   1.21580729E+02  2.96430036E+00  1.49628316E+00  2.92328423E+00
  8    8    8      Li   3   --   1.21668984E+02  2.96240421E+00  1.49359498E+00  2.92297213E+00
  9    9    9      Ga   31  --   1.45282935E+02  3.03196573E+01  1.23818137E+00  1.28722001E+01
  10   10   10     Ga   31  --   1.42522071E+02  3.06534075E+01  1.24088318E+00  1.28718469E+01
  11   11   11     Ga   31  --   1.44943571E+02  3.00179085E+01  1.24595867E+00  1.28673932E+01
  12   12   12     Ga   31  --   1.41812215E+02  3.01946315E+01  1.24272176E+00  1.28703660E+01
  13   13   13     Ga   31  --   1.42655944E+02  3.03769476E+01  1.24395725E+00  1.28718922E+01
  14   14   14     Ga   31  --   1.45414615E+02  2.95986136E+01  1.24258762E+00  1.28725181E+01
  15   15   15     Ga   31  --   1.42304919E+02  2.98641388E+01  1.24948126E+00  1.28711905E+01
  16   16   16     Ga   31  --   1.41985933E+02  2.95294469E+01  1.25034262E+00  1.28700829E+01
  17   17   17     Pd   46  --   1.21122134E+02  4.42996618E+01 -1.40795004E+00  1.77987931E+01
  18   18   18     Pd   46  --   1.20881171E+02  4.41981443E+01 -1.41899936E+00  1.77960011E+01
  19   19   19     Pd   46  --   1.19199005E+02  4.43746274E+01 -1.51677319E+00  1.77941024E+01
  20   20   20     Pd   46  --   1.22109972E+02  4.43706600E+01 -1.39615134E+00  1.77957295E+01
  21   21   21     Pd   46  --   1.19170044E+02  4.43819492E+01 -1.51599151E+00  1.77940319E+01
  22   22   22     Pd   46  --   1.22175832E+02  4.43309028E+01 -1.39529901E+00  1.77956337E+01
  23   23   23     Pd   46  --   1.21208870E+02  4.47093810E+01 -1.40477398E+00  1.77986315E+01
  24   24   24     Pd   46  --   1.20989119E+02  4.41903998E+01 -1.41894062E+00  1.77957648E+01
  25   25   25     I    53  --   2.78598873E+02  5.15191429E+01 -6.14875252E-01  7.08079648E+00
  26   26   26     I    53  --   2.78580869E+02  5.40185547E+01 -6.17745956E-01  7.08406002E+00
  27   27   27     I    53  --   2.97556661E+02  5.13623519E+01 -4.36205297E-01  7.10932333E+00
  28   28   28     I    53  --   2.78208629E+02  5.13796449E+01 -6.16076025E-01  7.08358053E+00
  29   29   29     I    53  --   2.51436937E+02  5.51737177E+01 -4.07335525E-02  7.11571159E+00
  30   30   30     I    53  --   2.50870510E+02  5.17385646E+01 -5.37458764E-02  7.11401716E+00
  31   31   31     I    53  --   2.63128225E+02  5.23743943E+01 -1.47970372E-02  7.11436403E+00
  32   32   32     I    53  --   2.54297032E+02  5.14839396E+01 -3.27833239E-02  7.11810943E+00
  33   33   33     I    53  --   2.78457920E+02  5.12200651E+01 -6.18980143E-01  7.08178870E+00
  34   34   34     I    53  --   2.82096563E+02  5.18088916E+01 -6.25922236E-01  7.08734247E+00
  35   35   35     I    53  --   2.78635941E+02  5.55675114E+01 -6.21922379E-01  7.08258057E+00
  36   36   36     I    53  --   2.87182274E+02  5.17038610E+01 -5.94764076E-01  7.07989439E+00
  37   37   37     I    53  --   2.52671457E+02  5.12573761E+01 -4.78441445E-02  7.11977839E+00
  38   38   38     I    53  --   2.43129393E+02  5.12863901E+01 -2.31008811E-01  7.11687092E+00
  39   39   39     I    53  --   2.51261682E+02  5.23935078E+01 -3.80137417E-02  7.11942448E+00
  40   40   40     I    53  --   2.51803641E+02  5.13682791E+01 -4.65536521E-02  7.12150563E+00
  41   41   41     I    53  --   2.79178156E+02  6.14933884E+01 -6.23930014E-01  7.08283807E+00
  42   42   42     I    53  --   2.87122149E+02  5.15998875E+01 -5.94801423E-01  7.07974125E+00
  43   43   43     I    53  --   2.79225821E+02  5.13982104E+01 -6.14813535E-01  7.08224099E+00
  44   44   44     I    53  --   2.82551097E+02  5.13492096E+01 -6.24149362E-01  7.08746262E+00
  45   45   45     I    53  --   2.53254461E+02  5.15127365E+01 -4.86310107E-02  7.12003233E+00
  46   46   46     I    53  --   2.43405766E+02  6.35276777E+01 -2.34583681E-01  7.11645664E+00
  47   47   47     I    53  --   2.51929053E+02  5.15448041E+01 -4.68095263E-02  7.12151993E+00
  48   48   48     I    53  --   2.51486663E+02  5.32470871E+01 -3.86597474E-02  7.11973021E+00
  49   49   49     I    53  --   2.97849878E+02  5.15305706E+01 -4.36220277E-01  7.10950123E+00
  50   50   50     I    53  --   2.78560162E+02  5.14358416E+01 -6.16111734E-01  7.08428148E+00
  51   51   51     I    53  --   2.79181663E+02  5.25980806E+01 -6.15401494E-01  7.08103329E+00
  52   52   52     I    53  --   2.78480971E+02  5.15429033E+01 -6.17172167E-01  7.08395561E+00
  53   53   53     I    53  --   2.51815046E+02  5.13221051E+01 -3.88973917E-02  7.11566408E+00
  54   54   54     I    53  --   2.51318790E+02  7.16849323E+01 -6.24074440E-02  7.11457722E+00
  55   55   55     I    53  --   2.54496669E+02  6.08428455E+01 -3.65700218E-02  7.11792145E+00
  56   56   56     I    53  --   2.62973592E+02  5.21681250E+01 -1.58624081E-02  7.11415660E+00
------------------------------------------------------------------------------------------------
  Sum                            1.16333972E+04  2.33359032E+03  3.15669923E-09  4.95999998E+02
```

critic2 took 61.2 s, reading the grids included, with 16 threads (AMD EPYC).

| Element | Valence | Mean N | Hirshfeld charge (e) | Bader charge (e) |
| --- | --- | --- | --- | --- |
| Li | 3 | 2.925 | +0.075 | +0.904 |
| Ga | 13 | 12.871 | +0.129 | +0.945 |
| Pd | 18 | 17.796 | +0.204 | -0.131 |
| I | 7 | 7.102 | -0.102 | -0.429 |

The nominal charges are oxidation states that were assumed with the composition, and not calculated, so they need not be this structure's. Against them the mean Bader charges are Li +0.90 for +1 (90%), Ga +0.95 for +1 (95%), Pd -0.13 for +2 (the opposite sign) and I -0.43 for -1 (43%).

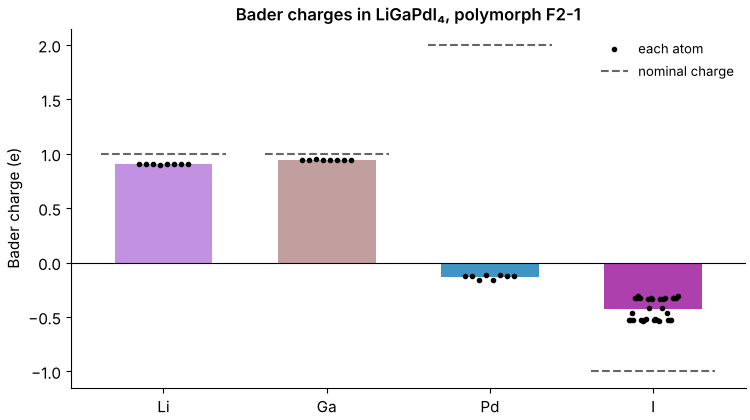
The Bader charge of each atom (dots) and each element's mean (bars), with the assumed nominal charges (dashed).

Neighbours are pairs with no third atom in the sphere that they span, and within 1.2 times either atom's nearest distance, with each distance scaled by the two covalent radii. A contact with under a fifth of the density of the densest one between the same elements is left out, as is one whose line dips twice. Along each pair's straight line the density of all electrons was interpolated, and its least value found. That lies close to the bond critical point of an unbent bond. It is low where closed shells touch, and higher where electrons are shared. Its place divides the distance into two radii.

| Pair | Distance (Å) | In the cell | Least density (e/Å³) | First radius (Å) | Second radius (Å) |
| --- | --- | --- | --- | --- | --- |
| Ga6–I25 | 2.585 | 1 | 0.446 | 1.11 | 1.47 |
| Ga1–I3 | 2.586 | 1 | 0.446 | 1.11 | 1.47 |
| Ga3–I18 | 2.621 | 1 | 0.419 | 1.13 | 1.49 |
| Ga3–I12 | 2.622 | 1 | 0.419 | 1.13 | 1.49 |
| Ga4–I1 | 2.625 | 1 | 0.417 | 1.13 | 1.50 |
| Ga5–I19 | 2.625 | 1 | 0.416 | 1.13 | 1.50 |
| Ga2–I9 | 2.626 | 1 | 0.415 | 1.13 | 1.50 |
| Ga8–I27 | 2.626 | 1 | 0.416 | 1.13 | 1.50 |
| Ga2–I4 | 2.627 | 1 | 0.415 | 1.13 | 1.50 |
| Ga5–I26 | 2.627 | 1 | 0.414 | 1.13 | 1.50 |
| Ga7–I28 | 2.628 | 1 | 0.414 | 1.13 | 1.50 |
| Ga7–I2 | 2.628 | 1 | 0.414 | 1.13 | 1.50 |
| Ga4–I11 | 2.633 | 1 | 0.411 | 1.13 | 1.50 |
| Ga8–I17 | 2.633 | 1 | 0.411 | 1.13 | 1.50 |
| Ga6–I20 | 2.636 | 1 | 0.408 | 1.13 | 1.50 |
| Ga1–I10 | 2.638 | 1 | 0.406 | 1.11 | 1.53 |
| Ga4–Pd2 | 2.485 | 1 | 0.425 | 1.12 | 1.37 |
| Ga8–Pd8 | 2.486 | 1 | 0.424 | 1.12 | 1.37 |
| Ga2–Pd2 | 2.491 | 1 | 0.423 | 1.12 | 1.37 |
| Ga5–Pd8 | 2.491 | 1 | 0.423 | 1.12 | 1.37 |
| Ga7–Pd7 | 2.495 | 1 | 0.419 | 1.12 | 1.37 |
| Ga7–Pd1 | 2.495 | 1 | 0.419 | 1.12 | 1.37 |
| Ga1–Pd3 | 2.497 | 1 | 0.419 | 1.12 | 1.37 |
| Ga2–Pd1 | 2.499 | 1 | 0.416 | 1.12 | 1.37 |
| Ga6–Pd5 | 2.499 | 1 | 0.418 | 1.12 | 1.37 |
| Ga5–Pd7 | 2.501 | 1 | 0.415 | 1.13 | 1.38 |
| Ga3–Pd5 | 2.503 | 1 | 0.413 | 1.13 | 1.38 |
| Ga3–Pd3 | 2.503 | 1 | 0.413 | 1.13 | 1.38 |
| Ga4–Pd4 | 2.517 | 1 | 0.405 | 1.13 | 1.38 |
| Ga8–Pd6 | 2.518 | 1 | 0.405 | 1.13 | 1.38 |
| Ga6–Pd6 | 2.519 | 1 | 0.402 | 1.13 | 1.39 |
| Ga1–Pd4 | 2.520 | 1 | 0.401 | 1.13 | 1.39 |
| Pd3–I8 | 2.663 | 1 | 0.430 | 1.28 | 1.38 |
| Pd5–I31 | 2.663 | 1 | 0.430 | 1.28 | 1.38 |
| Pd1–I23 | 2.673 | 1 | 0.422 | 1.28 | 1.39 |
| Pd5–I7 | 2.673 | 1 | 0.422 | 1.28 | 1.39 |
| Pd3–I32 | 2.674 | 1 | 0.421 | 1.28 | 1.39 |
| Pd7–I16 | 2.674 | 1 | 0.422 | 1.28 | 1.39 |
| Pd4–I5 | 2.675 | 1 | 0.421 | 1.28 | 1.39 |
| Pd7–I24 | 2.675 | 1 | 0.421 | 1.28 | 1.39 |
| Pd1–I15 | 2.676 | 1 | 0.420 | 1.28 | 1.39 |
| Pd6–I29 | 2.676 | 1 | 0.420 | 1.28 | 1.39 |
| Pd2–I13 | 2.679 | 1 | 0.418 | 1.29 | 1.39 |
| Pd8–I21 | 2.680 | 1 | 0.418 | 1.29 | 1.39 |
| Pd6–I22 | 2.681 | 1 | 0.414 | 1.26 | 1.42 |
| Pd4–I14 | 2.682 | 1 | 0.413 | 1.26 | 1.42 |
| Pd2–I6 | 2.684 | 1 | 0.414 | 1.29 | 1.40 |
| Pd8–I30 | 2.685 | 1 | 0.413 | 1.29 | 1.40 |
| Pd8–I29 | 2.937 | 1 | 0.255 | 1.35 | 1.59 |
| Pd2–I15 | 2.938 | 1 | 0.254 | 1.35 | 1.59 |
| Pd2–I5 | 2.941 | 1 | 0.252 | 1.35 | 1.59 |
| Pd8–I24 | 2.941 | 1 | 0.253 | 1.35 | 1.59 |
| Pd5–I32 | 2.945 | 1 | 0.252 | 1.35 | 1.59 |
| Pd3–I7 | 2.947 | 1 | 0.251 | 1.36 | 1.59 |
| Pd4–I8 | 2.959 | 1 | 0.245 | 1.36 | 1.60 |
| Pd6–I31 | 2.959 | 1 | 0.245 | 1.36 | 1.60 |
| Pd1–I16 | 2.960 | 1 | 0.244 | 1.36 | 1.60 |
| Pd4–I13 | 2.961 | 1 | 0.244 | 1.36 | 1.60 |
| Pd6–I21 | 2.965 | 1 | 0.242 | 1.36 | 1.60 |
| Pd7–I23 | 2.965 | 1 | 0.242 | 1.36 | 1.60 |
| Pd7–I30 | 2.967 | 1 | 0.240 | 1.36 | 1.60 |
| Pd1–I6 | 2.969 | 1 | 0.240 | 1.37 | 1.60 |
| Pd5–I22 | 3.016 | 1 | 0.221 | 1.39 | 1.63 |
| Pd3–I14 | 3.017 | 1 | 0.221 | 1.39 | 1.63 |
| Pd1–Pd2 | 3.038 | 1 | 0.189 | 1.52 | 1.52 |
| Pd7–Pd8 | 3.042 | 1 | 0.187 | 1.52 | 1.52 |
| Pd1–Pd7 | 3.050 | 1 | 0.185 | 1.52 | 1.52 |
| Pd5–Pd6 | 3.058 | 1 | 0.182 | 1.53 | 1.53 |
| Pd3–Pd4 | 3.059 | 1 | 0.181 | 1.53 | 1.53 |
| Pd2–Pd4 | 3.092 | 1 | 0.175 | 1.55 | 1.55 |
| Pd6–Pd8 | 3.095 | 1 | 0.174 | 1.55 | 1.55 |
| Pd3–Pd5 | 3.156 | 1 | 0.164 | 1.58 | 1.58 |
| Li3–I3 | 2.897 | 1 | 0.071 | 0.87 | 2.03 |
| Li6–I25 | 2.901 | 1 | 0.071 | 0.87 | 2.03 |
| Li4–I12 | 2.933 | 1 | 0.067 | 0.88 | 2.05 |
| Li4–I14 | 2.939 | 1 | 0.061 | 0.91 | 2.03 |
| Li4–I18 | 2.941 | 1 | 0.066 | 0.88 | 2.06 |
| Li4–I22 | 2.955 | 1 | 0.059 | 0.92 | 2.04 |
| Li2–I4 | 2.963 | 1 | 0.061 | 0.89 | 2.07 |
| Li1–I13 | 2.966 | 1 | 0.062 | 0.89 | 2.08 |
| Li7–I26 | 2.969 | 1 | 0.060 | 0.89 | 2.08 |
| Li2–I9 | 2.971 | 1 | 0.060 | 0.89 | 2.08 |
| Li5–I27 | 2.971 | 1 | 0.060 | 0.89 | 2.08 |
| Li5–I21 | 2.973 | 1 | 0.061 | 0.89 | 2.08 |
| Li7–I19 | 2.974 | 1 | 0.060 | 0.89 | 2.08 |
| Li8–I2 | 2.977 | 1 | 0.059 | 0.89 | 2.08 |
| Li1–I1 | 2.978 | 1 | 0.059 | 0.89 | 2.08 |
| Li8–I28 | 2.978 | 1 | 0.059 | 0.89 | 2.08 |
| Li8–I23 | 2.978 | 1 | 0.061 | 0.89 | 2.08 |
| Li2–I11 | 2.979 | 1 | 0.059 | 0.89 | 2.09 |
| Li8–I16 | 2.981 | 1 | 0.060 | 0.89 | 2.09 |
| Li5–I29 | 2.982 | 1 | 0.060 | 0.89 | 2.09 |
| Li7–I24 | 2.982 | 1 | 0.060 | 0.89 | 2.09 |
| Li1–I5 | 2.985 | 1 | 0.060 | 0.90 | 2.09 |
| Li1–I11 | 2.985 | 1 | 0.058 | 0.90 | 2.09 |
| Li6–I31 | 2.989 | 1 | 0.059 | 0.90 | 2.09 |
| Li5–I17 | 2.990 | 1 | 0.058 | 0.90 | 2.09 |
| Li7–I17 | 2.990 | 1 | 0.058 | 0.90 | 2.09 |
| Li2–I6 | 2.991 | 1 | 0.059 | 0.90 | 2.09 |
| Li3–I10 | 2.991 | 1 | 0.058 | 0.90 | 2.09 |
| Li8–I9 | 2.992 | 1 | 0.058 | 0.90 | 2.09 |
| Li2–I15 | 2.993 | 1 | 0.059 | 0.90 | 2.10 |
| Li7–I30 | 2.994 | 1 | 0.058 | 0.90 | 2.10 |
| Li4–I32 | 2.996 | 1 | 0.060 | 0.90 | 2.10 |
| Li1–I10 | 2.997 | 1 | 0.057 | 0.90 | 2.10 |
| Li3–I8 | 2.998 | 1 | 0.058 | 0.90 | 2.10 |
| Li3–I1 | 3.002 | 1 | 0.056 | 0.90 | 2.10 |
| Li6–I20 | 3.002 | 1 | 0.056 | 0.90 | 2.10 |
| Li4–I7 | 3.007 | 1 | 0.059 | 0.90 | 2.10 |
| Li7–I28 | 3.009 | 1 | 0.056 | 0.90 | 2.11 |
| Li5–I20 | 3.010 | 1 | 0.056 | 0.90 | 2.11 |
| Li2–I2 | 3.012 | 1 | 0.055 | 0.90 | 2.11 |
| Li6–I18 | 3.018 | 1 | 0.054 | 0.91 | 2.11 |
| Li6–I27 | 3.021 | 1 | 0.054 | 0.91 | 2.11 |
| Li6–I22 | 3.021 | 1 | 0.055 | 0.91 | 2.11 |
| Li1–I4 | 3.025 | 1 | 0.054 | 0.91 | 2.12 |
| Li3–I14 | 3.025 | 1 | 0.055 | 0.91 | 2.12 |
| Li5–I26 | 3.025 | 1 | 0.054 | 0.91 | 2.12 |
| Li8–I19 | 3.025 | 1 | 0.054 | 0.91 | 2.12 |
| Li3–I12 | 3.030 | 1 | 0.053 | 0.91 | 2.12 |
| Li4–Pd3 | 3.091 | 1 | 0.048 | 0.99 | 2.10 |
| Li4–Pd5 | 3.099 | 1 | 0.047 | 0.99 | 2.11 |

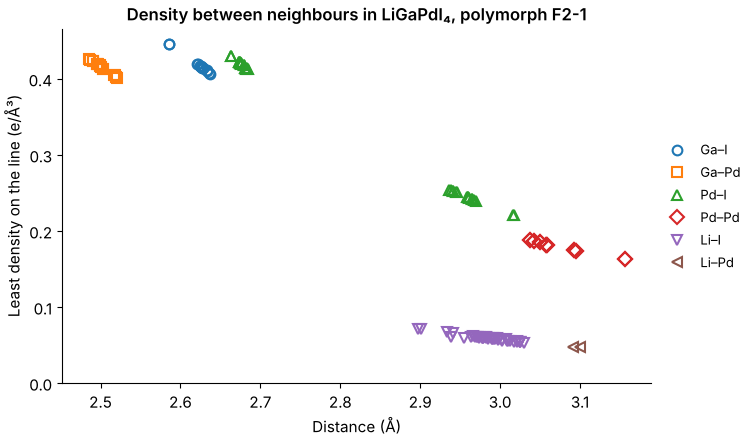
The least electron density on the straight line between each pair of neighbours, against their distance.

This is the density in e/Å³ along the densest contact of each pair of elements, against the share of the way from the first atom to the second.

| Share | Ga–I, 2.59 Å | Ga–Pd, 2.49 Å | Pd–I, 2.66 Å | Pd–Pd, 3.04 Å | Li–I, 2.90 Å | Li–Pd, 3.09 Å |
| --- | --- | --- | --- | --- | --- | --- |
| 0.15 | 21.2 | 24.3 | 15.2 | 12.7 | 1.02 | 0.778 |
| 0.20 | 6.25 | 7.53 | 8.68 | 5.99 | 0.279 | 0.199 |
| 0.25 | 2.04 | 2.5 | 4.02 | 2.43 | 0.101 | 0.0713 |
| 0.30 | 0.893 | 1.06 | 1.8 | 1.03 | 0.0711 | 0.0488 |
| 0.35 | 0.553 | 0.611 | 0.9 | 0.499 | 0.0817 | 0.0502 |
| 0.40 | 0.456 | 0.464 | 0.551 | 0.293 | 0.11 | 0.0601 |
| 0.45 | 0.452 | 0.425 | 0.44 | 0.211 | 0.157 | 0.0765 |
| 0.50 | 0.495 | 0.452 | 0.438 | 0.189 | 0.228 | 0.103 |
| 0.55 | 0.584 | 0.549 | 0.504 | 0.212 | 0.333 | 0.151 |
| 0.60 | 0.73 | 0.786 | 0.636 | 0.294 | 0.488 | 0.243 |
| 0.65 | 0.983 | 1.32 | 0.87 | 0.501 | 0.717 | 0.442 |
| 0.70 | 1.57 | 2.51 | 1.39 | 1.03 | 1.1 | 0.93 |
| 0.75 | 3.52 | 5.14 | 3.03 | 2.43 | 2.11 | 2.2 |
| 0.80 | 10.4 | 9.91 | 9.06 | 6 | 6.06 | 5.5 |
| 0.85 | 28.1 | 16.4 | 26.1 | 12.7 | 20.4 | 12 |

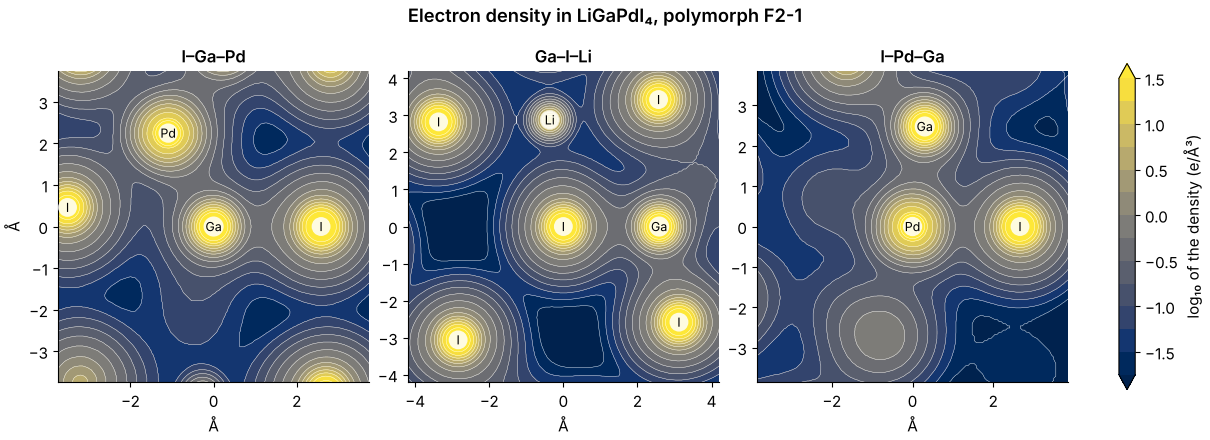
The density of all electrons in planes through I–Ga–Pd, Ga–I–Li and I–Pd–Ga, with contours a quarter of a decade apart. Atoms within 0.35 Å of a plane are labelled.

The electron localisation function, ELF, is near 1 where electrons pair, 0.5 in a uniform gas, and near 0 between closed shells. It was found from the smooth valence orbitals on a grid of 54×54×150 points, so it is only qualitative near a nucleus, and means nothing inside the cores. These are its values along the same lines.

| Share | Ga–I | Ga–Pd | Pd–I | Pd–Pd | Li–I | Li–Pd |
| --- | --- | --- | --- | --- | --- | --- |
| 0.25 | 0.17 | 0.16 | 0.57 | 0.57 | 0.01 | 0.01 |
| 0.30 | 0.20 | 0.21 | 0.41 | 0.40 | 0.02 | 0.01 |
| 0.35 | 0.22 | 0.22 | 0.26 | 0.26 | 0.15 | 0.04 |
| 0.40 | 0.38 | 0.29 | 0.19 | 0.19 | 0.59 | 0.10 |
| 0.45 | 0.63 | 0.40 | 0.26 | 0.15 | 0.81 | 0.15 |
| 0.50 | 0.76 | 0.41 | 0.44 | 0.14 | 0.87 | 0.18 |
| 0.55 | 0.81 | 0.36 | 0.65 | 0.15 | 0.90 | 0.20 |
| 0.60 | 0.83 | 0.34 | 0.76 | 0.19 | 0.91 | 0.23 |
| 0.65 | 0.82 | 0.39 | 0.80 | 0.26 | 0.91 | 0.28 |
| 0.70 | 0.79 | 0.49 | 0.79 | 0.40 | 0.90 | 0.39 |
| 0.75 | 0.73 | 0.58 | 0.75 | 0.57 | 0.88 | 0.53 |

| Pair | Mean ELF where the density is least |
| --- | --- |
| Ga–I | 0.53 |
| Ga–Pd | 0.40 |
| Pd–I | 0.26 |
| Pd–Pd | 0.14 |
| Li–I | 0.02 |
| Li–Pd | 0.02 |

Its maxima above 0.6 that lie over 0.45 Å from every nucleus mark bonding pairs, lone pairs, or the closed outer shell of an anion or a cation. One this close to a heavy atom can lie inside its core. In a void with almost no density the function is unreliable. Those over 0.5 Å beyond the nearest atom's covalent radius aren't listed. This is the highest beside each site.

| Nearest site | ELF | Fractional position | Distance (Å) | Next nearest | Its distance (Å) |
| --- | --- | --- | --- | --- | --- |
| I30 | 0.93 | 0.852 0.741 0.613 | 0.97 | Pd8 | 3.06 |
| I24 | 0.92 | 0.852 0.278 0.633 | 0.97 | Pd7 | 3.10 |
| I31 | 0.92 | 0.167 0.278 0.867 | 1.00 | Pd5 | 3.08 |
| I8 | 0.92 | 0.852 0.278 0.133 | 0.94 | Pd3 | 3.09 |
| I22 | 0.92 | 0.167 0.722 0.873 | 1.00 | Pd6 | 3.05 |
| I16 | 0.92 | 0.278 0.852 0.493 | 0.98 | Pd7 | 3.04 |
| I23 | 0.92 | 0.741 0.852 0.507 | 0.98 | Pd1 | 3.03 |
| I29 | 0.92 | 0.741 0.167 0.740 | 1.04 | Pd6 | 3.08 |
| I14 | 0.92 | 0.852 0.722 0.120 | 0.93 | Pd4 | 3.05 |
| I21 | 0.92 | 0.278 0.167 0.753 | 1.04 | Pd8 | 3.07 |
| I13 | 0.92 | 0.722 0.167 0.240 | 1.04 | Pd2 | 3.16 |
| I5 | 0.92 | 0.278 0.167 0.260 | 1.05 | I1 | 3.18 |
| I15 | 0.92 | 0.167 0.278 0.367 | 1.05 | Pd1 | 3.10 |
| I6 | 0.92 | 0.167 0.741 0.380 | 1.05 | Pd2 | 3.06 |
| I7 | 0.92 | 0.685 0.056 0.007 | 0.95 | Pd5 | 3.01 |
| I32 | 0.92 | 0.333 0.056 0.987 | 0.99 | Pd3 | 3.11 |
| I3 | 0.92 | 0.519 0.241 0.087 | 1.02 | Ga1 | 3.00 |
| I25 | 0.92 | 0.481 0.222 0.907 | 1.01 | Ga6 | 2.94 |
| I17 | 0.92 | 0.204 0.463 0.773 | 1.00 | Ga8 | 2.97 |
| I27 | 0.92 | 0.796 0.463 0.720 | 0.96 | Ga8 | 2.97 |
| I20 | 0.92 | 0.463 0.796 0.900 | 1.00 | Ga6 | 3.02 |
| I11 | 0.92 | 0.796 0.463 0.220 | 1.02 | Ga4 | 3.03 |
| I19 | 0.92 | 0.556 0.204 0.647 | 0.99 | Ga5 | 2.96 |
| I12 | 0.92 | 0.333 0.407 0.987 | 0.98 | Ga3 | 3.03 |
| I10 | 0.92 | 0.537 0.796 0.093 | 1.00 | Ga1 | 2.98 |
| I9 | 0.92 | 0.463 0.204 0.347 | 0.98 | Ga2 | 2.91 |
| I28 | 0.92 | 0.204 0.556 0.473 | 0.99 | Ga7 | 2.97 |
| I4 | 0.92 | 0.463 0.796 0.400 | 0.94 | Ga2 | 2.97 |
| I26 | 0.92 | 0.537 0.796 0.593 | 0.95 | Ga5 | 2.94 |
| I1 | 0.92 | 0.222 0.463 0.280 | 1.01 | I15 | 3.03 |
| I18 | 0.92 | 0.685 0.426 0.020 | 0.98 | Ga3 | 3.07 |
| I2 | 0.92 | 0.796 0.537 0.527 | 0.94 | Ga7 | 2.91 |
| Pd3 | 0.69 | 0.037 0.037 0.040 | 0.55 | Ga3 | 2.20 |
| Pd2 | 0.69 | 0.926 0.019 0.313 | 0.52 | Ga2 | 2.18 |
| Pd6 | 0.69 | 0.019 0.926 0.807 | 0.53 | Ga8 | 2.19 |
| Pd4 | 0.69 | 0.074 0.019 0.187 | 0.54 | Ga1 | 2.24 |
| Pd8 | 0.69 | 0.037 0.981 0.707 | 0.55 | Ga8 | 2.25 |
| Pd5 | 0.69 | 0.963 0.037 0.913 | 0.50 | Ga6 | 2.16 |
| Pd1 | 0.69 | 0.926 0.000 0.433 | 0.51 | Ga2 | 2.16 |
| Pd7 | 0.69 | 0.037 0.037 0.580 | 0.48 | Ga5 | 2.25 |

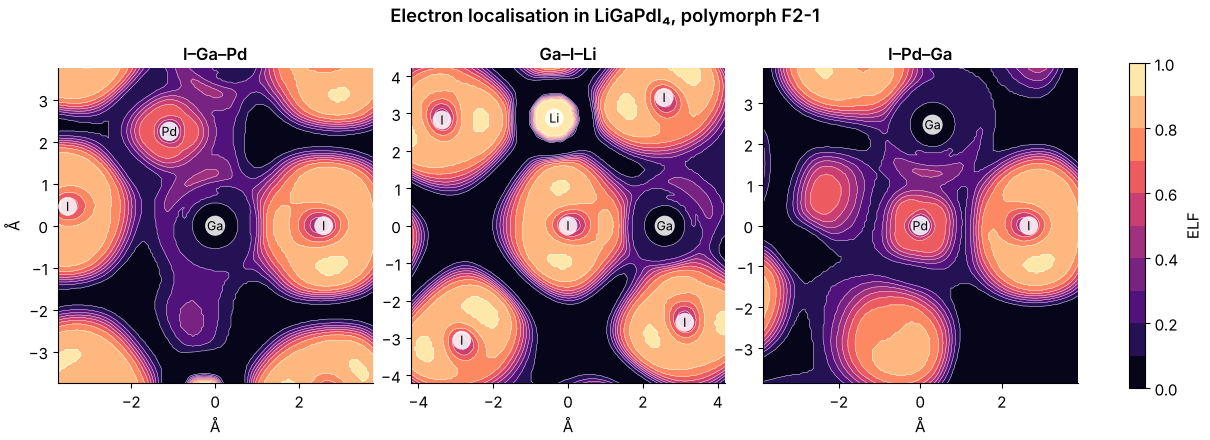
The electron localisation function of the valence electrons in planes through I–Ga–Pd, Ga–I–Li and I–Pd–Ga. Atoms within 0.35 Å of a plane are labelled, and values inside their cores mean nothing. Any specks or ragged edges where the density is low are numerical noise.

VASP averages an electron's electrostatic energy in the smooth density over a small sphere round each nucleus. Between atoms of one element, a lower energy tends to bind the core electrons more tightly. It isn't a core level, which also feels exchange and correlation, and the true shape of the atom's own shells inside its sphere. So calculated core levels can split by more or less. These are VASP's values in eV, with the atoms in order of atomic number.

```
 average (electrostatic) potential at core
       1 -42.7266       2 -42.7468       3 -42.6718       4 -42.7216       5 -42.7257
       6 -42.6681       7 -42.7405       8 -42.7550       9-117.9285      10-118.0244
      11-117.9901      12-118.0331      13-118.0162      14-117.9209      15-118.0334
      16-118.0264      17 -98.9737      18 -99.0015      19 -98.9904      20 -98.9304
      21 -98.9872      22 -98.9251      23 -98.9701      24 -98.9957      25 -97.0919
      26 -97.1082      27 -96.8225      28 -97.1048      29 -97.2076      30 -97.2558
      31 -97.1238      32 -97.1589      33 -97.1191      34 -97.0122      35 -97.0891
      36 -97.0157      37 -97.1766      38 -97.2361      39 -97.2175      40 -97.2069
      41 -97.0753      42 -97.0165      43 -97.1005      44 -97.0011      45 -97.1654
      46 -97.2308      47 -97.2060      48 -97.2117      49 -96.8158      50 -97.0921
      51 -97.0797      52 -97.1097      53 -97.2022      54 -97.2456      55 -97.1585
      56 -97.1268
```

| Site | Energy at the core (eV) | Below the element's mean (eV) | Madelung potential of the Bader charges (V) | Of the nominal charges (V) |
| --- | --- | --- | --- | --- |
| Li1 | -42.727 | +0.01 | -5.82 | -9.56 |
| Li2 | -42.747 | +0.03 | -5.73 | -9.53 |
| Li3 | -42.672 | -0.05 | -5.85 | -9.54 |
| Li4 | -42.722 | 0.00 | -5.79 | -4.87 |
| Li5 | -42.726 | +0.01 | -5.84 | -9.61 |
| Li6 | -42.668 | -0.05 | -5.85 | -9.53 |
| Li7 | -42.740 | +0.02 | -5.75 | -9.56 |
| Li8 | -42.755 | +0.04 | -5.72 | -9.47 |
| Ga1 | -117.928 | -0.07 | -6.29 | -1.45 |
| Ga2 | -118.024 | +0.03 | -5.93 | -1.02 |
| Ga3 | -117.990 | -0.01 | -6.23 | -1.13 |
| Ga4 | -118.033 | +0.04 | -6.03 | -1.09 |
| Ga5 | -118.016 | +0.02 | -5.96 | -1.07 |
| Ga6 | -117.921 | -0.08 | -6.30 | -1.48 |
| Ga7 | -118.033 | +0.04 | -5.95 | -1.02 |
| Ga8 | -118.026 | +0.03 | -6.04 | -1.14 |
| Pd1 | -98.974 | 0.00 | +2.26 | -4.98 |
| Pd2 | -99.001 | +0.03 | +2.24 | -5.12 |
| Pd3 | -98.990 | +0.02 | +2.94 | -4.52 |
| Pd4 | -98.930 | -0.04 | +2.00 | -5.14 |
| Pd5 | -98.987 | +0.02 | +2.92 | -4.54 |
| Pd6 | -98.925 | -0.05 | +1.99 | -5.17 |
| Pd7 | -98.970 | 0.00 | +2.25 | -5.01 |
| Pd8 | -98.996 | +0.02 | +2.21 | -5.18 |
| I1 | -97.092 | -0.03 | +4.71 | +5.48 |
| I2 | -97.108 | -0.01 | +4.80 | +5.55 |
| I3 | -96.823 | -0.30 | +3.20 | +4.15 |
| I4 | -97.105 | -0.01 | +4.80 | +5.53 |
| I5 | -97.208 | +0.09 | +2.51 | +10.69 |
| I6 | -97.256 | +0.14 | +2.60 | +10.65 |
| I7 | -97.124 | +0.01 | +2.06 | +10.62 |
| I8 | -97.159 | +0.04 | +2.23 | +10.53 |
| I9 | -97.119 | 0.00 | +4.83 | +5.58 |
| I10 | -97.012 | -0.11 | +4.62 | +5.51 |
| I11 | -97.089 | -0.03 | +4.72 | +5.53 |
| I12 | -97.016 | -0.10 | +4.56 | +5.53 |
| I13 | -97.177 | +0.06 | +2.45 | +10.54 |
| I14 | -97.236 | +0.12 | +3.93 | +11.69 |
| I15 | -97.218 | +0.10 | +2.55 | +10.70 |
| I16 | -97.207 | +0.09 | +2.58 | +10.69 |
| I17 | -97.075 | -0.04 | +4.68 | +5.48 |
| I18 | -97.016 | -0.10 | +4.57 | +5.54 |
| I19 | -97.100 | -0.02 | +4.76 | +5.51 |
| I20 | -97.001 | -0.12 | +4.58 | +5.45 |
| I21 | -97.165 | +0.05 | +2.43 | +10.49 |
| I22 | -97.231 | +0.11 | +3.90 | +11.66 |
| I23 | -97.206 | +0.09 | +2.58 | +10.68 |
| I24 | -97.212 | +0.09 | +2.54 | +10.66 |
| I25 | -96.816 | -0.30 | +3.19 | +4.14 |
| I26 | -97.092 | -0.03 | +4.78 | +5.49 |
| I27 | -97.080 | -0.04 | +4.68 | +5.43 |
| I28 | -97.110 | -0.01 | +4.81 | +5.54 |
| I29 | -97.202 | +0.08 | +2.49 | +10.66 |
| I30 | -97.246 | +0.13 | +2.58 | +10.62 |
| I31 | -97.159 | +0.04 | +2.23 | +10.52 |
| I32 | -97.127 | +0.01 | +2.08 | +10.62 |

The Madelung potentials are Ewald sums over point charges at the other nuclei. A higher one binds electrons more tightly, but it leaves out the atom's own charge and the shapes of its neighbours, so it need not follow small shifts. Their energy, E = ½ Σ qV, is -1.27 eV per atom with the Bader charges and -3.73 with the nominal ones.

## Thermal expansion and heat capacity of polymorph F2-1

The phonons here are calculated in the learned interatomic potential that was used for the structure search.

A harmonic crystal doesn't expand. A real one does because its frequencies change with strain, so that straining it can lower the phonons' free energy at the cost of some elastic energy. Two routes are taken. The first expands to first order about the static structure, which gives every direction. The second finds the least of the free energy over several volumes, which also gives the bulk modulus against temperature, but it keeps the static shape of the cell at each volume. Neither includes the change of frequency that the phonons' own amplitudes bring.

### Polymorph F2-1

The structure (P1, 56 atoms) was taken from DFT and relaxed again in the learned potential, since phonons need a structure at rest in the forces that are used. Its volume went from 30.784 to 29.748 Å³ per atom, a change of −3.4%, and the furthest that an atom moved within the cell was 0.042 Å. The conventional cell is then a = 8.338, b = 8.344 and c = 23.943 Å, with α = 90.0°, β = 89.9° and γ = 90.0°.

The force constants come from moving each of the 56 atoms of the primitive cell by ±0.02 Å along three axes, in a supercell of 1456 atoms whose shortest repeat is 38.4 Å. On a mesh of 10×10×4 wave vectors, which avoids Γ, the frequencies reach 8.18 THz and average 3.50 THz. The lowest is 0.12 THz, so none is imaginary.

The mesh's modes are spread as follows, per atom of the crystal. Each mode is divided among the elements by their shares of its kinetic energy.

| Frequency (THz) | All | Li | Ga | Pd | I |
| --- | --- | --- | --- | --- | --- |
| 0.00 to 0.27 | 0.0021 | 0.0000 | 0.0002 | 0.0003 | 0.0016 |
| 0.27 to 0.55 | 0.0186 | 0.0002 | 0.0021 | 0.0030 | 0.0133 |
| 0.55 to 0.82 | 0.0659 | 0.0005 | 0.0102 | 0.0117 | 0.0435 |
| 0.82 to 1.09 | 0.1082 | 0.0007 | 0.0177 | 0.0170 | 0.0728 |
| 1.09 to 1.36 | 0.1921 | 0.0016 | 0.0187 | 0.0233 | 0.1486 |
| 1.36 to 1.64 | 0.2230 | 0.0017 | 0.0121 | 0.0217 | 0.1875 |
| 1.64 to 1.91 | 0.2426 | 0.0019 | 0.0129 | 0.0196 | 0.2081 |
| 1.91 to 2.18 | 0.2456 | 0.0019 | 0.0214 | 0.0278 | 0.1946 |
| 2.18 to 2.46 | 0.2435 | 0.0020 | 0.0201 | 0.0247 | 0.1967 |
| 2.46 to 2.73 | 0.1967 | 0.0014 | 0.0169 | 0.0180 | 0.1605 |
| 2.73 to 3.00 | 0.1089 | 0.0007 | 0.0095 | 0.0086 | 0.0902 |
| 3.00 to 3.27 | 0.0670 | 0.0004 | 0.0072 | 0.0079 | 0.0515 |
| 3.27 to 3.55 | 0.0085 | 0.0000 | 0.0007 | 0.0010 | 0.0068 |
| 3.55 to 3.82 | 0.1047 | 0.0003 | 0.0140 | 0.0131 | 0.0774 |
| 3.82 to 4.09 | 0.0296 | 0.0001 | 0.0006 | 0.0079 | 0.0212 |
| 4.09 to 4.37 | 0.1466 | 0.0015 | 0.0049 | 0.0401 | 0.1001 |
| 4.37 to 4.64 | 0.0230 | 0.0011 | 0.0075 | 0.0120 | 0.0024 |
| 4.64 to 4.91 | 0.0899 | 0.0187 | 0.0245 | 0.0325 | 0.0141 |
| 4.91 to 5.18 | 0.1192 | 0.0451 | 0.0279 | 0.0296 | 0.0166 |
| 5.18 to 5.46 | 0.1463 | 0.0277 | 0.0129 | 0.0627 | 0.0430 |
| 5.46 to 5.73 | 0.0850 | 0.0223 | 0.0181 | 0.0225 | 0.0221 |
| 5.73 to 6.00 | 0.0405 | 0.0157 | 0.0166 | 0.0009 | 0.0073 |
| 6.00 to 6.28 | 0.0458 | 0.0210 | 0.0173 | 0.0010 | 0.0065 |
| 6.28 to 6.55 | 0.0188 | 0.0111 | 0.0051 | 0.0007 | 0.0018 |
| 6.55 to 6.82 | 0.1257 | 0.0608 | 0.0454 | 0.0100 | 0.0096 |
| 6.82 to 7.09 | 0.0905 | 0.0531 | 0.0275 | 0.0041 | 0.0058 |
| 7.09 to 7.37 | 0.0754 | 0.0503 | 0.0187 | 0.0024 | 0.0040 |
| 7.37 to 7.64 | 0.0492 | 0.0311 | 0.0137 | 0.0019 | 0.0025 |
| 7.64 to 7.91 | 0.0587 | 0.0375 | 0.0165 | 0.0017 | 0.0030 |
| 7.91 to 8.18 | 0.0280 | 0.0181 | 0.0078 | 0.0007 | 0.0014 |

#### Heat capacity and entropy

With x = hν/kT, a mode adds k·x²eˣ/(eˣ − 1)² to the heat capacity, k[x/(eˣ − 1) − ln(1 − e⁻ˣ)] to the entropy, and hν/2 + kT ln(1 − e⁻ˣ) to the free energy. These are averaged over the mesh, and given per atom. The mean square frequency is 16.57 THz², which corresponds to a Debye temperature of (h/k)·√(5⟨ν²⟩/3) = 252 K.

| T (K) | Free energy (meV) | Energy (meV) | Entropy (k) | Cv (k) | Cv (J/(g K)) |
| --- | --- | --- | --- | --- | --- |
| 0 | 21.70 | 21.70 | 0.0000 | 0.0000 | 0.0000 |
| 30 | 21.30 | 22.56 | 0.4875 | 0.8954 | 0.0755 |
| 40 | 20.75 | 23.48 | 0.7929 | 1.2318 | 0.1038 |
| 50 | 19.93 | 24.67 | 1.0983 | 1.5070 | 0.1270 |
| 75 | 16.78 | 28.49 | 1.8117 | 2.0072 | 0.1691 |
| 100 | 12.19 | 33.18 | 2.4354 | 2.3191 | 0.1954 |
| 125 | 6.35 | 38.40 | 2.9755 | 2.5144 | 0.2119 |
| 150 | −0.58 | 43.96 | 3.4459 | 2.6403 | 0.2225 |
| 200 | −17.18 | 55.68 | 4.2275 | 2.7833 | 0.2345 |
| 250 | −36.79 | 67.85 | 4.8573 | 2.8566 | 0.2407 |
| 300 | −58.88 | 80.26 | 5.3821 | 2.8985 | 0.2442 |
| 350 | −83.06 | 92.81 | 5.8311 | 2.9246 | 0.2464 |
| 400 | −109.05 | 105.45 | 6.2228 | 2.9418 | 0.2479 |
| 450 | −136.62 | 118.15 | 6.5700 | 2.9538 | 0.2489 |
| 500 | −165.61 | 130.90 | 6.8817 | 2.9624 | 0.2496 |
| 600 | −227.32 | 156.48 | 7.4229 | 2.9738 | 0.2506 |
| 700 | −293.31 | 182.14 | 7.8819 | 2.9807 | 0.2512 |
| 800 | −362.99 | 207.84 | 8.2802 | 2.9852 | 0.2515 |
| 900 | −435.88 | 233.58 | 8.6320 | 2.9883 | 0.2518 |
| 1000 | −511.65 | 259.34 | 8.9470 | 2.9905 | 0.2520 |

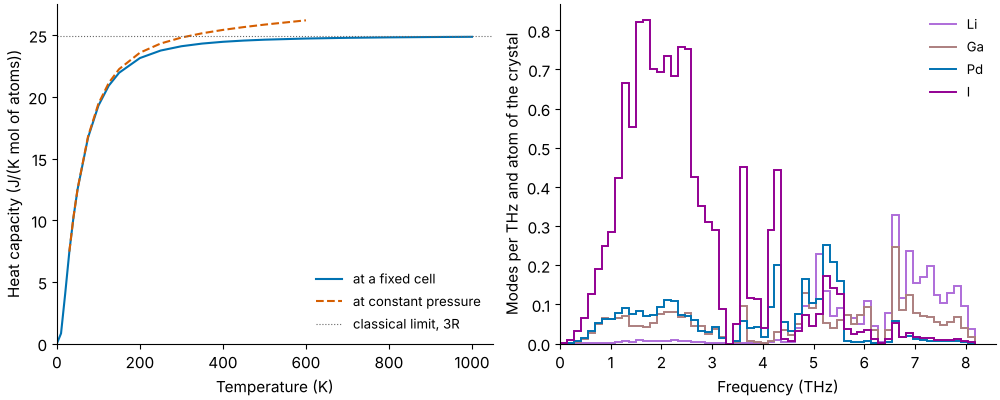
The lattice's heat capacity in F2-1 (left), and the density of the phonons from which it comes, divided among the elements by their shares of each mode's kinetic energy (right). The curve at constant pressure ends before the strain from warming passes 1.7% in the mean or 3% in one direction.

#### Stiffness

The cell was strained by ±0.6% in each of the six Voigt directions, with shears as engineering strains, and its atoms were relaxed each time. x, y and z are the Cartesian axes in which the conventional cell's unit vectors are a = (1.000, 0.000, 0.000), b = (0.000, −1.000, 0.000), c = (0.002, 0.000, −1.000). Stresses are in GPa, and positive in tension.

| Strain | xx | yy | zz | yz | xz | xy | Energy (meV/atom) | Largest shift (Å) |
| --- | --- | --- | --- | --- | --- | --- | --- | --- |
| +xx | 0.209 | 0.037 | 0.085 | 0.000 | 0.006 | 0.000 | 0.119 | 0.018 |
| −xx | −0.227 | −0.041 | −0.090 | 0.000 | −0.006 | 0.000 | 0.126 | 0.018 |
| +yy | 0.038 | 0.236 | 0.090 | 0.000 | 0.001 | 0.000 | 0.135 | 0.014 |
| −yy | −0.041 | −0.254 | −0.094 | 0.000 | −0.001 | 0.000 | 0.141 | 0.014 |
| +zz | 0.085 | 0.089 | 0.165 | 0.000 | 0.008 | 0.000 | 0.094 | 0.013 |
| −zz | −0.090 | −0.094 | −0.177 | 0.000 | −0.008 | 0.000 | 0.099 | 0.013 |
| +yz | −0.001 | −0.001 | −0.001 | 0.089 | 0.000 | 0.001 | 0.051 | 0.015 |
| −yz | −0.001 | −0.001 | −0.002 | −0.089 | 0.000 | −0.001 | 0.051 | 0.015 |
| +xz | 0.005 | 0.001 | 0.006 | 0.000 | 0.079 | 0.000 | 0.045 | 0.018 |
| −xz | −0.007 | −0.002 | −0.010 | 0.000 | −0.079 | 0.000 | 0.045 | 0.018 |
| +xy | 0.000 | 0.000 | −0.001 | 0.001 | 0.000 | 0.031 | 0.019 | 0.018 |
| −xy | 0.000 | 0.000 | −0.001 | −0.001 | 0.000 | −0.031 | 0.019 | 0.018 |

Each column of the stiffness is the difference between two such stresses over 0.012. So C₁₁ = (0.209 − (−0.227))/0.012 = 36.3 GPa. Making the matrix symmetric and giving it the relaxed structure's symmetry changes no entry by more than 0.1 GPa.

| C (GPa) | xx | yy | zz | yz | xz | xy |
| --- | --- | --- | --- | --- | --- | --- |
| xx | 36.3 | 6.5 | 14.6 | 0.0 | 1.0 | 0.0 |
| yy | 6.5 | 40.9 | 15.3 | 0.0 | 0.2 | 0.0 |
| zz | 14.6 | 15.3 | 28.5 | 0.0 | 1.4 | 0.0 |
| yz | 0.0 | 0.0 | 0.0 | 14.8 | 0.0 | 0.2 |
| xz | 1.0 | 0.2 | 1.4 | 0.0 | 13.1 | 0.0 |
| xy | 0.0 | 0.0 | 0.0 | 0.2 | 0.0 | 5.2 |

Its least eigenvalue is 5.2 GPa, so it resists every strain. Its inverse is the compliance S, and one over the sum of S's upper left nine entries is the static bulk modulus under even pressure, 19.7 GPa.

#### Grüneisen parameters

The force constants were calculated again in each of the twelve strained cells. A mode with eigenvector e and angular frequency ω then has γᵢ = −⟨e|∂D/∂εᵢ|e⟩/(2ω²) = −∂ln ω/∂εᵢ, where D is the dynamical matrix, and its volume parameter is the mean of γ along x, y and z. The optical modes at Γ are these. Each tensor is given the relaxed structure's symmetry, since a supercell can have less. Modes within 0.005 THz share their mean. No separate long-range electric term is added to the phonons, so the splitting of longitudinal from transverse optical modes is missing at Γ and rough near it.

| Mode | THz | Mostly | γ xx | γ yy | γ zz | γ volume |
| --- | --- | --- | --- | --- | --- | --- |
| 4 | 0.57 | I 73% | 2.66 | 1.61 | 3.95 | 2.74 |
| 5 | 0.60 | I 72% | 1.39 | 1.05 | 2.81 | 1.75 |
| 6 | 0.64 | I 71% | 1.54 | 1.65 | 3.71 | 2.30 |
| 7 | 0.65 | I 73% | 1.07 | 2.14 | 3.44 | 2.22 |
| 8 | 0.85 | I 59% | 1.92 | 1.39 | 2.11 | 1.80 |
| 9 | 0.88 | I 63% | 2.77 | 1.49 | 6.75 | 3.67 |
| 10 | 0.93 | I 64% | 1.51 | 2.13 | 4.65 | 2.76 |
| 11 | 1.04 | I 64% | 2.25 | 2.80 | 5.53 | 3.53 |
| 12 | 1.06 | I 39% | 1.46 | 1.88 | −0.13 | 1.07 |
| 13 | 1.14 | I 87% | 1.98 | 2.15 | 2.83 | 2.32 |
| 14 | 1.18 | I 88% | 1.35 | 1.05 | 2.25 | 1.55 |
| 15 | 1.21 | I 72% | 1.85 | 1.48 | 2.89 | 2.07 |
| 16 | 1.22 | I 90% | 0.86 | 1.49 | 2.03 | 1.46 |
| 17 | 1.27 | I 84% | 1.72 | 1.70 | 1.98 | 1.80 |
| 18 | 1.28 | I 85% | 1.49 | 1.77 | 2.82 | 2.02 |
| 19 | 1.28 | I 70% | 1.49 | 1.77 | 2.82 | 2.02 |
| 20 | 1.32 | I 79% | 1.65 | 1.68 | 2.35 | 1.89 |
| 21 | 1.34 | I 83% | 2.05 | 1.81 | 2.21 | 2.02 |
| 22 | 1.35 | I 90% | 1.37 | 1.75 | 2.03 | 1.71 |
| 23 | 1.38 | I 85% | 2.12 | 1.26 | 1.81 | 1.73 |
| 24 | 1.42 | I 90% | 1.78 | 2.10 | 2.26 | 2.05 |
| 25 | 1.45 | I 85% | 1.30 | 1.98 | 0.45 | 1.24 |
| 26 | 1.46 | I 87% | 1.40 | 2.03 | 0.56 | 1.33 |
| 27 | 1.50 | I 69% | 2.31 | 2.04 | 1.34 | 1.89 |
| 28 | 1.51 | I 85% | 1.51 | 2.09 | 1.21 | 1.60 |
| 29 | 1.58 | I 86% | 0.46 | 1.79 | 1.29 | 1.18 |
| 30 | 1.59 | I 88% | 1.36 | 0.97 | 2.12 | 1.48 |
| 31 | 1.62 | I 87% | 0.99 | 1.06 | 0.82 | 0.96 |
| 32 | 1.62 | I 86% | 0.99 | 1.06 | 0.82 | 0.96 |
| 33 | 1.63 | I 87% | 0.73 | 0.72 | 1.99 | 1.15 |
| 34 | 1.64 | I 85% | 0.92 | 1.25 | 1.05 | 1.07 |
| 35 | 1.66 | I 87% | 1.49 | 0.74 | 1.84 | 1.36 |
| 36 | 1.67 | I 86% | 1.26 | 1.23 | 2.20 | 1.56 |
| 37 | 1.69 | I 87% | 0.90 | 0.90 | 1.91 | 1.24 |
| 38 | 1.70 | I 89% | 0.65 | 0.84 | 1.23 | 0.91 |
| 39 | 1.71 | I 76% | 0.65 | 0.84 | 1.23 | 0.91 |
| 40 | 1.72 | I 88% | 0.76 | 0.80 | 1.41 | 0.99 |
| 41 | 1.75 | I 91% | 0.89 | 1.09 | 1.22 | 1.07 |
| 42 | 1.77 | I 86% | 0.82 | 0.74 | 1.33 | 0.96 |
| 43 | 1.79 | I 92% | 1.05 | 1.32 | 0.08 | 0.82 |
| 44 | 1.80 | I 86% | 1.01 | 1.08 | 0.65 | 0.92 |
| 45 | 1.81 | I 89% | 1.16 | 0.98 | 0.12 | 0.75 |
| 46 | 1.83 | I 93% | 1.30 | 1.04 | 0.49 | 0.94 |
| 47 | 1.88 | I 80% | 0.92 | 0.66 | 0.49 | 0.69 |
| 48 | 1.89 | I 84% | 0.71 | 1.41 | −0.13 | 0.67 |
| 49 | 1.89 | I 68% | 0.55 | 0.38 | 0.33 | 0.42 |
| 50 | 1.91 | I 82% | 0.65 | 1.05 | 0.45 | 0.71 |
| 51 | 1.92 | I 77% | 0.65 | 0.80 | 0.65 | 0.70 |
| 52 | 1.95 | I 71% | 0.44 | 0.84 | 0.79 | 0.69 |
| 53 | 1.97 | I 75% | 0.58 | 0.70 | 0.82 | 0.70 |
| 54 | 1.99 | I 79% | 0.49 | 0.81 | 1.23 | 0.84 |
| 55 | 1.99 | I 77% | 0.25 | 0.87 | 0.68 | 0.60 |
| 56 | 2.01 | I 77% | 0.63 | 0.57 | 1.05 | 0.75 |
| 57 | 2.01 | I 74% | 0.63 | 0.57 | 1.05 | 0.75 |
| 58 | 2.05 | I 78% | 1.16 | 0.63 | 0.83 | 0.87 |
| 59 | 2.06 | I 76% | 0.52 | 0.68 | 1.30 | 0.83 |
| 60 | 2.06 | I 78% | 0.52 | 0.68 | 1.30 | 0.83 |
| 61 | 2.10 | I 77% | 0.75 | 0.72 | 1.82 | 1.10 |
| 62 | 2.16 | I 77% | 0.53 | 2.21 | 0.57 | 1.10 |
| 63 | 2.24 | I 79% | 2.34 | 0.99 | 0.27 | 1.20 |
| 64 | 2.26 | I 80% | 0.97 | 1.52 | 1.30 | 1.26 |
| 65 | 2.28 | I 69% | 0.92 | 1.26 | 1.85 | 1.34 |
| 66 | 2.30 | I 67% | 0.98 | 0.72 | 1.34 | 1.01 |
| 67 | 2.31 | I 68% | 0.98 | 0.72 | 1.34 | 1.01 |
| 68 | 2.32 | I 81% | 1.04 | 1.26 | 1.26 | 1.19 |
| 69 | 2.36 | I 89% | 0.93 | 0.74 | 0.89 | 0.85 |
| 70 | 2.36 | I 81% | 0.85 | 1.62 | 0.31 | 0.93 |
| 71 | 2.39 | I 89% | 1.80 | 0.48 | 0.41 | 0.90 |
| 72 | 2.40 | I 69% | 1.00 | 0.67 | 0.57 | 0.75 |
| 73 | 2.42 | I 89% | 1.00 | 1.18 | 1.16 | 1.12 |
| 74 | 2.45 | I 88% | 0.77 | 0.94 | 1.07 | 0.93 |
| 75 | 2.45 | I 86% | 0.77 | 0.94 | 1.07 | 0.93 |
| 76 | 2.48 | I 95% | 1.16 | 1.08 | 0.83 | 1.03 |
| 77 | 2.48 | I 90% | 1.09 | 1.19 | 1.07 | 1.11 |
| 78 | 2.50 | I 88% | 0.76 | 0.82 | 1.24 | 0.94 |
| 79 | 2.52 | I 85% | 0.96 | 0.72 | 1.57 | 1.09 |
| 80 | 2.53 | I 93% | 1.11 | 0.84 | 0.96 | 0.97 |
| 81 | 2.54 | I 90% | 0.65 | 0.90 | 0.97 | 0.84 |
| 82 | 2.55 | I 82% | 1.00 | 1.04 | 0.87 | 0.97 |
| 83 | 2.58 | I 70% | 0.88 | 1.04 | 1.07 | 1.00 |
| 84 | 2.64 | I 67% | 0.98 | 0.68 | 1.68 | 1.11 |
| 85 | 2.64 | I 73% | 0.98 | 0.68 | 1.68 | 1.11 |
| 86 | 2.66 | I 78% | 0.54 | 1.22 | 1.29 | 1.02 |
| 87 | 2.72 | I 88% | 0.81 | 0.67 | 0.94 | 0.80 |
| 88 | 2.76 | I 88% | 0.67 | 0.70 | 1.11 | 0.82 |
| 89 | 2.78 | I 76% | 1.00 | 1.23 | 1.12 | 1.11 |
| 90 | 2.90 | I 70% | 1.53 | 0.91 | 0.93 | 1.12 |
| 91 | 2.91 | I 73% | 1.27 | 1.47 | 0.88 | 1.20 |
| 92 | 2.96 | I 86% | 1.07 | 1.38 | 0.78 | 1.07 |
| 93 | 3.07 | I 85% | 0.84 | 0.97 | 0.72 | 0.84 |
| 94 | 3.08 | I 87% | 0.69 | 1.06 | 0.78 | 0.84 |
| 95 | 3.13 | I 68% | 0.72 | 1.13 | 0.43 | 0.76 |
| 96 | 3.17 | I 62% | 1.20 | 0.63 | 0.29 | 0.71 |
| 97 | 3.55 | I 75% | 0.59 | 0.66 | 0.22 | 0.49 |
| 98 | 3.57 | I 80% | 0.75 | 0.69 | 0.36 | 0.60 |
| 99 | 3.58 | I 74% | 0.56 | 0.51 | 0.08 | 0.38 |
| 100 | 3.58 | I 73% | 0.56 | 0.51 | 0.08 | 0.38 |
| 101 | 3.62 | I 74% | 0.42 | 0.53 | −0.02 | 0.31 |
| 102 | 3.82 | I 69% | 0.82 | 0.94 | 0.33 | 0.70 |
| 103 | 3.85 | I 68% | 0.91 | 1.00 | 0.34 | 0.75 |
| 104 | 4.06 | I 67% | 0.94 | 1.05 | 0.40 | 0.80 |
| 105 | 4.22 | I 68% | 0.69 | 0.74 | 0.81 | 0.75 |
| 106 | 4.23 | I 80% | 0.64 | 0.69 | 0.85 | 0.73 |
| 107 | 4.25 | I 75% | 0.71 | 0.71 | 0.66 | 0.70 |
| 108 | 4.25 | I 71% | 0.71 | 0.71 | 0.66 | 0.70 |
| 109 | 4.26 | I 56% | 0.66 | 0.68 | 0.79 | 0.71 |
| 110 | 4.27 | I 54% | 0.66 | 0.68 | 0.79 | 0.71 |
| 111 | 4.27 | I 81% | 0.66 | 0.68 | 0.79 | 0.71 |
| 112 | 4.30 | I 83% | 0.63 | 0.70 | 0.78 | 0.70 |
| 113 | 4.34 | Pd 52% | 0.78 | 0.81 | −0.29 | 0.43 |
| 114 | 4.73 | Pd 40% | 0.98 | 0.59 | 1.26 | 0.94 |
| 115 | 4.76 | Pd 32% | 0.64 | 1.40 | 1.21 | 1.08 |
| 116 | 4.81 | Pd 30% | 0.86 | 1.07 | 1.45 | 1.13 |
| 117 | 4.87 | Pd 39% | 0.53 | 0.87 | 1.34 | 0.91 |
| 118 | 4.88 | Pd 38% | 0.53 | 0.87 | 1.34 | 0.91 |
| 119 | 4.92 | Li 46% | 0.69 | 1.18 | 1.63 | 1.17 |
| 120 | 4.96 | Li 40% | 0.50 | 1.34 | 1.32 | 1.05 |
| 121 | 5.01 | Pd 49% | 1.09 | 0.58 | 0.50 | 0.72 |
| 122 | 5.04 | Pd 38% | 0.63 | 1.21 | 1.03 | 0.96 |
| 123 | 5.11 | Li 39% | 0.26 | 0.48 | 3.29 | 1.34 |
| 124 | 5.12 | Li 60% | 0.36 | 0.39 | 4.76 | 1.84 |
| 125 | 5.19 | Pd 47% | 0.56 | 0.61 | 0.99 | 0.72 |
| 126 | 5.22 | Pd 35% | 0.49 | 0.58 | 2.50 | 1.19 |
| 127 | 5.28 | Pd 40% | 0.48 | 0.46 | 2.19 | 1.04 |
| 128 | 5.30 | Pd 55% | 0.65 | 0.68 | 1.05 | 0.80 |
| 129 | 5.30 | Pd 53% | 0.65 | 0.68 | 1.05 | 0.80 |
| 130 | 5.36 | Pd 50% | 0.57 | 0.65 | 1.35 | 0.86 |
| 131 | 5.37 | Pd 41% | 0.57 | 0.65 | 1.35 | 0.86 |
| 132 | 5.43 | Li 35% | 1.05 | 1.01 | 1.58 | 1.21 |
| 133 | 5.46 | Ga 36% | 1.07 | 0.84 | 0.37 | 0.76 |
| 134 | 5.47 | Li 37% | 1.23 | 1.52 | 1.03 | 1.26 |
| 135 | 5.49 | Pd 42% | 0.56 | 0.79 | 0.41 | 0.59 |
| 136 | 5.50 | Pd 44% | 1.10 | 1.14 | 0.89 | 1.04 |
| 137 | 5.51 | Li 52% | 1.10 | 1.14 | 0.89 | 1.04 |
| 138 | 5.57 | Ga 34% | 0.93 | 1.53 | 0.56 | 1.01 |
| 139 | 5.59 | Ga 40% | 0.91 | 1.02 | 0.62 | 0.85 |
| 140 | 5.64 | Li 52% | 0.62 | 0.47 | 3.20 | 1.43 |
| 141 | 5.69 | Li 56% | 0.92 | 1.65 | 2.38 | 1.65 |
| 142 | 5.99 | Li 78% | 0.96 | 0.92 | 3.63 | 1.84 |
| 143 | 6.09 | Li 75% | 0.79 | 0.68 | 3.60 | 1.69 |
| 144 | 6.57 | Ga 44% | 1.27 | 1.50 | 0.33 | 1.03 |
| 145 | 6.61 | Ga 42% | 1.82 | 1.46 | 0.60 | 1.29 |
| 146 | 6.64 | Ga 42% | 1.42 | 1.73 | 0.54 | 1.23 |
| 147 | 6.64 | Ga 42% | 1.34 | 1.94 | 0.49 | 1.26 |
| 148 | 6.65 | Li 40% | 1.00 | 2.08 | 0.42 | 1.17 |
| 149 | 6.65 | Ga 42% | 1.00 | 2.08 | 0.42 | 1.17 |
| 150 | 6.67 | Li 45% | 1.71 | 1.74 | 0.55 | 1.33 |
| 151 | 6.68 | Li 41% | 1.34 | 1.64 | 0.55 | 1.18 |
| 152 | 6.68 | Li 52% | 1.34 | 1.64 | 0.55 | 1.18 |
| 153 | 6.87 | Li 69% | 1.41 | 2.82 | 0.25 | 1.49 |
| 154 | 6.90 | Li 67% | 1.99 | 1.68 | 0.35 | 1.34 |
| 155 | 6.94 | Li 74% | 1.59 | 1.70 | 2.05 | 1.78 |
| 156 | 6.99 | Li 68% | 1.90 | 1.55 | 0.62 | 1.36 |
| 157 | 7.06 | Li 70% | 1.40 | 1.76 | 1.47 | 1.54 |
| 158 | 7.15 | Li 70% | 1.58 | 1.85 | 0.80 | 1.41 |
| 159 | 7.25 | Li 72% | 1.59 | 0.88 | 2.42 | 1.63 |
| 160 | 7.38 | Li 72% | 1.24 | 1.38 | 2.13 | 1.59 |
| 161 | 7.59 | Li 60% | 1.45 | 1.69 | 0.34 | 1.16 |
| 162 | 7.76 | Li 55% | 1.03 | 1.71 | 0.43 | 1.06 |
| 163 | 7.77 | Li 59% | 1.12 | 1.57 | 0.25 | 0.98 |
| 164 | 7.78 | Li 63% | 1.52 | 1.11 | 0.89 | 1.17 |
| 165 | 7.83 | Li 57% | 1.10 | 1.46 | 0.53 | 1.03 |
| 166 | 7.87 | Li 58% | 1.33 | 1.20 | 0.54 | 1.02 |
| 167 | 7.96 | Li 65% | 0.79 | 1.90 | 0.25 | 0.98 |
| 168 | 7.97 | Li 70% | 0.79 | 1.56 | 1.35 | 1.24 |

Over the whole mesh, with the branches numbered by frequency at each wave vector:

| Branch | Range (THz) | Mean γ | Its standard deviation | Heat capacity at 300 K (k) | Mostly |
| --- | --- | --- | --- | --- | --- |
| 1 | 0.12 to 0.79 | 3.08 | 0.58 | 0.999 | I 67% |
| 2 | 0.16 to 0.85 | 2.82 | 0.43 | 0.999 | I 67% |
| 3 | 0.24 to 0.88 | 2.73 | 0.35 | 0.999 | I 67% |
| 4 | 0.42 to 0.90 | 2.63 | 0.30 | 0.999 | I 67% |
| 5 | 0.44 to 0.93 | 2.88 | 0.44 | 0.999 | I 66% |
| 6 | 0.59 to 0.97 | 2.71 | 0.42 | 0.999 | I 67% |
| 7 | 0.70 to 1.04 | 2.45 | 0.38 | 0.998 | I 67% |
| 8 | 0.82 to 1.06 | 2.39 | 0.38 | 0.998 | I 65% |
| 9 | 0.87 to 1.10 | 2.58 | 0.44 | 0.998 | I 67% |
| 10 | 0.93 to 1.13 | 2.48 | 0.30 | 0.998 | I 70% |
| 11 | 1.02 to 1.14 | 2.46 | 0.23 | 0.998 | I 70% |
| 12 | 1.04 to 1.18 | 2.32 | 0.31 | 0.997 | I 68% |
| 13 | 1.10 to 1.21 | 2.04 | 0.28 | 0.997 | I 73% |
| 14 | 1.14 to 1.23 | 1.94 | 0.21 | 0.997 | I 76% |
| 15 | 1.17 to 1.25 | 1.87 | 0.13 | 0.997 | I 80% |
| 16 | 1.18 to 1.26 | 1.92 | 0.15 | 0.997 | I 80% |
| 17 | 1.21 to 1.28 | 1.83 | 0.19 | 0.997 | I 78% |
| 18 | 1.24 to 1.31 | 1.82 | 0.15 | 0.997 | I 79% |
| 19 | 1.28 to 1.33 | 1.72 | 0.16 | 0.996 | I 80% |
| 20 | 1.29 to 1.35 | 1.65 | 0.17 | 0.996 | I 79% |
| 21 | 1.32 to 1.36 | 1.69 | 0.13 | 0.996 | I 80% |
| 22 | 1.34 to 1.38 | 1.61 | 0.15 | 0.996 | I 81% |
| 23 | 1.36 to 1.40 | 1.54 | 0.14 | 0.996 | I 80% |
| 24 | 1.39 to 1.43 | 1.56 | 0.19 | 0.996 | I 83% |
| 25 | 1.42 to 1.46 | 1.41 | 0.16 | 0.996 | I 80% |
| 26 | 1.44 to 1.50 | 1.42 | 0.10 | 0.995 | I 83% |
| 27 | 1.45 to 1.52 | 1.35 | 0.10 | 0.995 | I 81% |
| 28 | 1.48 to 1.55 | 1.34 | 0.15 | 0.995 | I 83% |
| 29 | 1.50 to 1.58 | 1.22 | 0.14 | 0.995 | I 85% |
| 30 | 1.53 to 1.60 | 1.29 | 0.10 | 0.995 | I 87% |
| 31 | 1.53 to 1.61 | 1.25 | 0.11 | 0.995 | I 87% |
| 32 | 1.55 to 1.63 | 1.23 | 0.11 | 0.995 | I 87% |
| 33 | 1.58 to 1.64 | 1.26 | 0.10 | 0.994 | I 87% |
| 34 | 1.60 to 1.65 | 1.29 | 0.10 | 0.994 | I 87% |
| 35 | 1.62 to 1.67 | 1.28 | 0.11 | 0.994 | I 87% |
| 36 | 1.64 to 1.68 | 1.28 | 0.13 | 0.994 | I 87% |
| 37 | 1.67 to 1.70 | 1.24 | 0.14 | 0.994 | I 88% |
| 38 | 1.68 to 1.72 | 1.23 | 0.14 | 0.994 | I 88% |
| 39 | 1.70 to 1.74 | 1.11 | 0.13 | 0.994 | I 88% |
| 40 | 1.72 to 1.76 | 1.04 | 0.10 | 0.994 | I 86% |
| 41 | 1.74 to 1.78 | 1.07 | 0.12 | 0.993 | I 88% |
| 42 | 1.76 to 1.80 | 1.03 | 0.11 | 0.993 | I 86% |
| 43 | 1.78 to 1.83 | 1.05 | 0.14 | 0.993 | I 86% |
| 44 | 1.80 to 1.84 | 1.00 | 0.14 | 0.993 | I 85% |
| 45 | 1.81 to 1.87 | 1.00 | 0.11 | 0.993 | I 86% |
| 46 | 1.83 to 1.88 | 0.97 | 0.08 | 0.993 | I 84% |
| 47 | 1.85 to 1.91 | 0.92 | 0.12 | 0.992 | I 82% |
| 48 | 1.86 to 1.97 | 0.87 | 0.14 | 0.992 | I 81% |
| 49 | 1.89 to 2.00 | 0.87 | 0.17 | 0.992 | I 80% |
| 50 | 1.90 to 2.03 | 0.95 | 0.19 | 0.992 | I 80% |
| 51 | 1.93 to 2.04 | 0.99 | 0.14 | 0.992 | I 81% |
| 52 | 1.95 to 2.06 | 0.97 | 0.13 | 0.992 | I 79% |
| 53 | 1.97 to 2.07 | 0.97 | 0.16 | 0.991 | I 78% |
| 54 | 1.98 to 2.08 | 0.95 | 0.14 | 0.991 | I 78% |
| 55 | 1.99 to 2.11 | 1.01 | 0.13 | 0.991 | I 79% |
| 56 | 2.01 to 2.11 | 1.01 | 0.13 | 0.991 | I 79% |
| 57 | 2.02 to 2.13 | 0.98 | 0.08 | 0.991 | I 79% |
| 58 | 2.04 to 2.14 | 0.90 | 0.10 | 0.991 | I 77% |
| 59 | 2.05 to 2.15 | 0.87 | 0.11 | 0.991 | I 79% |
| 60 | 2.06 to 2.16 | 0.87 | 0.08 | 0.990 | I 80% |
| 61 | 2.11 to 2.18 | 0.95 | 0.08 | 0.990 | I 79% |
| 62 | 2.16 to 2.20 | 0.93 | 0.10 | 0.990 | I 77% |
| 63 | 2.17 to 2.24 | 0.95 | 0.13 | 0.990 | I 76% |
| 64 | 2.21 to 2.26 | 0.99 | 0.13 | 0.989 | I 76% |
| 65 | 2.22 to 2.28 | 0.90 | 0.15 | 0.989 | I 76% |
| 66 | 2.24 to 2.30 | 0.92 | 0.12 | 0.989 | I 78% |
| 67 | 2.25 to 2.33 | 0.93 | 0.12 | 0.989 | I 79% |
| 68 | 2.26 to 2.34 | 0.90 | 0.11 | 0.989 | I 80% |
| 69 | 2.27 to 2.36 | 0.93 | 0.08 | 0.989 | I 82% |
| 70 | 2.30 to 2.37 | 0.94 | 0.07 | 0.988 | I 83% |
| 71 | 2.33 to 2.39 | 0.97 | 0.07 | 0.988 | I 84% |
| 72 | 2.35 to 2.40 | 0.98 | 0.07 | 0.988 | I 85% |
| 73 | 2.36 to 2.42 | 1.03 | 0.06 | 0.988 | I 85% |
| 74 | 2.41 to 2.45 | 1.00 | 0.08 | 0.988 | I 84% |
| 75 | 2.42 to 2.46 | 1.00 | 0.08 | 0.987 | I 84% |
| 76 | 2.45 to 2.48 | 0.97 | 0.08 | 0.987 | I 84% |
| 77 | 2.46 to 2.49 | 0.99 | 0.09 | 0.987 | I 83% |
| 78 | 2.48 to 2.52 | 0.98 | 0.09 | 0.987 | I 82% |
| 79 | 2.49 to 2.54 | 0.99 | 0.07 | 0.987 | I 82% |
| 80 | 2.52 to 2.57 | 0.93 | 0.06 | 0.986 | I 83% |
| 81 | 2.54 to 2.61 | 0.92 | 0.06 | 0.986 | I 83% |
| 82 | 2.55 to 2.63 | 0.88 | 0.06 | 0.986 | I 83% |
| 83 | 2.57 to 2.64 | 0.86 | 0.07 | 0.986 | I 81% |
| 84 | 2.59 to 2.66 | 0.89 | 0.07 | 0.985 | I 79% |
| 85 | 2.62 to 2.67 | 0.94 | 0.07 | 0.985 | I 80% |
| 86 | 2.67 to 2.73 | 0.83 | 0.08 | 0.985 | I 77% |
| 87 | 2.70 to 2.77 | 0.83 | 0.04 | 0.984 | I 78% |
| 88 | 2.76 to 2.83 | 0.87 | 0.06 | 0.984 | I 81% |
| 89 | 2.79 to 2.87 | 1.04 | 0.12 | 0.983 | I 83% |
| 90 | 2.85 to 2.91 | 1.15 | 0.07 | 0.983 | I 85% |
| 91 | 2.88 to 2.96 | 1.11 | 0.11 | 0.982 | I 88% |
| 92 | 2.92 to 3.00 | 1.02 | 0.09 | 0.982 | I 82% |
| 93 | 2.98 to 3.05 | 1.00 | 0.08 | 0.981 | I 83% |
| 94 | 3.01 to 3.10 | 0.94 | 0.07 | 0.980 | I 77% |
| 95 | 3.06 to 3.14 | 0.85 | 0.04 | 0.980 | I 77% |
| 96 | 3.10 to 3.18 | 0.83 | 0.07 | 0.979 | I 73% |
| 97 | 3.51 to 3.57 | 0.47 | 0.02 | 0.974 | I 79% |
| 98 | 3.56 to 3.60 | 0.47 | 0.03 | 0.973 | I 76% |
| 99 | 3.58 to 3.61 | 0.43 | 0.03 | 0.973 | I 74% |
| 100 | 3.59 to 3.64 | 0.40 | 0.03 | 0.973 | I 72% |
| 101 | 3.62 to 3.66 | 0.42 | 0.05 | 0.972 | I 73% |
| 102 | 3.66 to 3.80 | 0.61 | 0.05 | 0.971 | I 73% |
| 103 | 3.76 to 3.94 | 0.66 | 0.05 | 0.969 | I 71% |
| 104 | 3.87 to 4.05 | 0.70 | 0.05 | 0.967 | I 72% |
| 105 | 4.17 to 4.22 | 0.65 | 0.04 | 0.963 | I 73% |
| 106 | 4.17 to 4.23 | 0.66 | 0.03 | 0.963 | I 75% |
| 107 | 4.20 to 4.24 | 0.64 | 0.02 | 0.963 | I 74% |
| 108 | 4.21 to 4.25 | 0.67 | 0.04 | 0.963 | I 68% |
| 109 | 4.24 to 4.26 | 0.74 | 0.03 | 0.962 | I 58% |
| 110 | 4.25 to 4.27 | 0.72 | 0.03 | 0.962 | I 63% |
| 111 | 4.27 to 4.29 | 0.71 | 0.03 | 0.962 | I 71% |
| 112 | 4.28 to 4.31 | 0.72 | 0.02 | 0.962 | I 76% |
| 113 | 4.35 to 4.50 | 0.45 | 0.06 | 0.959 | Pd 53% |
| 114 | 4.57 to 4.72 | 0.65 | 0.11 | 0.955 | Pd 49% |
| 115 | 4.71 to 4.76 | 0.88 | 0.14 | 0.954 | Pd 33% |
| 116 | 4.79 to 4.84 | 0.93 | 0.11 | 0.952 | Pd 42% |
| 117 | 4.84 to 4.87 | 1.15 | 0.22 | 0.951 | Pd 32% |
| 118 | 4.86 to 4.92 | 0.94 | 0.10 | 0.951 | Pd 36% |
| 119 | 4.88 to 4.95 | 1.11 | 0.15 | 0.950 | Pd 29% |
| 120 | 4.91 to 5.00 | 1.00 | 0.12 | 0.949 | Pd 32% |
| 121 | 4.99 to 5.04 | 1.16 | 0.18 | 0.948 | Li 36% |
| 122 | 5.03 to 5.07 | 1.31 | 0.27 | 0.947 | Li 38% |
| 123 | 5.06 to 5.10 | 1.37 | 0.20 | 0.947 | Li 41% |
| 124 | 5.10 to 5.15 | 1.29 | 0.21 | 0.946 | Li 42% |
| 125 | 5.13 to 5.21 | 1.28 | 0.27 | 0.945 | Li 42% |
| 126 | 5.16 to 5.23 | 1.56 | 0.24 | 0.944 | Li 53% |
| 127 | 5.22 to 5.28 | 1.00 | 0.13 | 0.943 | Pd 41% |
| 128 | 5.24 to 5.30 | 1.03 | 0.16 | 0.943 | Pd 41% |
| 129 | 5.27 to 5.33 | 0.79 | 0.12 | 0.943 | Pd 50% |
| 130 | 5.28 to 5.36 | 0.89 | 0.07 | 0.942 | Pd 47% |
| 131 | 5.32 to 5.37 | 0.94 | 0.11 | 0.941 | Pd 46% |
| 132 | 5.34 to 5.42 | 0.80 | 0.11 | 0.941 | Pd 50% |
| 133 | 5.37 to 5.46 | 0.76 | 0.12 | 0.940 | Pd 49% |
| 134 | 5.41 to 5.48 | 1.10 | 0.25 | 0.939 | Li 34% |
| 135 | 5.48 to 5.53 | 0.59 | 0.29 | 0.938 | Pd 45% |
| 136 | 5.51 to 5.54 | 0.52 | 0.16 | 0.937 | Pd 47% |
| 137 | 5.53 to 5.72 | 0.90 | 0.17 | 0.936 | Ga 41% |
| 138 | 5.55 to 5.86 | 1.30 | 0.25 | 0.934 | Li 42% |
| 139 | 5.57 to 5.98 | 1.40 | 0.18 | 0.932 | Li 46% |
| 140 | 5.65 to 6.02 | 1.19 | 0.32 | 0.930 | Ga 42% |
| 141 | 5.73 to 6.09 | 1.13 | 0.24 | 0.927 | Ga 44% |
| 142 | 5.94 to 6.17 | 1.28 | 0.13 | 0.924 | Li 48% |
| 143 | 6.02 to 6.25 | 1.30 | 0.15 | 0.923 | Li 50% |
| 144 | 6.40 to 6.60 | 1.21 | 0.29 | 0.914 | Li 49% |
| 145 | 6.44 to 6.62 | 1.51 | 0.21 | 0.913 | Li 55% |
| 146 | 6.50 to 6.64 | 1.40 | 0.14 | 0.912 | Li 50% |
| 147 | 6.54 to 6.65 | 1.35 | 0.16 | 0.912 | Li 49% |
| 148 | 6.56 to 6.67 | 1.35 | 0.17 | 0.911 | Li 49% |
| 149 | 6.63 to 6.69 | 1.33 | 0.15 | 0.910 | Li 48% |
| 150 | 6.67 to 6.80 | 1.31 | 0.14 | 0.909 | Li 50% |
| 151 | 6.68 to 6.91 | 1.27 | 0.18 | 0.907 | Li 50% |
| 152 | 6.69 to 6.93 | 1.32 | 0.17 | 0.906 | Li 54% |
| 153 | 6.82 to 6.99 | 1.32 | 0.22 | 0.905 | Li 55% |
| 154 | 6.85 to 7.04 | 1.38 | 0.17 | 0.904 | Li 59% |
| 155 | 6.89 to 7.06 | 1.35 | 0.14 | 0.903 | Li 60% |
| 156 | 6.96 to 7.11 | 1.29 | 0.11 | 0.901 | Li 60% |
| 157 | 7.06 to 7.20 | 1.40 | 0.17 | 0.898 | Li 68% |
| 158 | 7.10 to 7.27 | 1.34 | 0.20 | 0.897 | Li 64% |
| 159 | 7.18 to 7.31 | 1.43 | 0.18 | 0.895 | Li 66% |
| 160 | 7.27 to 7.38 | 1.46 | 0.19 | 0.893 | Li 70% |
| 161 | 7.30 to 7.63 | 1.23 | 0.09 | 0.890 | Li 64% |
| 162 | 7.33 to 7.75 | 1.16 | 0.11 | 0.888 | Li 63% |
| 163 | 7.36 to 7.77 | 1.11 | 0.10 | 0.887 | Li 62% |
| 164 | 7.41 to 7.81 | 1.21 | 0.26 | 0.883 | Li 67% |
| 165 | 7.44 to 7.90 | 1.08 | 0.09 | 0.881 | Li 60% |
| 166 | 7.47 to 8.01 | 1.06 | 0.07 | 0.879 | Li 60% |
| 167 | 7.63 to 8.08 | 1.10 | 0.18 | 0.877 | Li 66% |
| 168 | 7.77 to 8.18 | 1.09 | 0.06 | 0.874 | Li 71% |

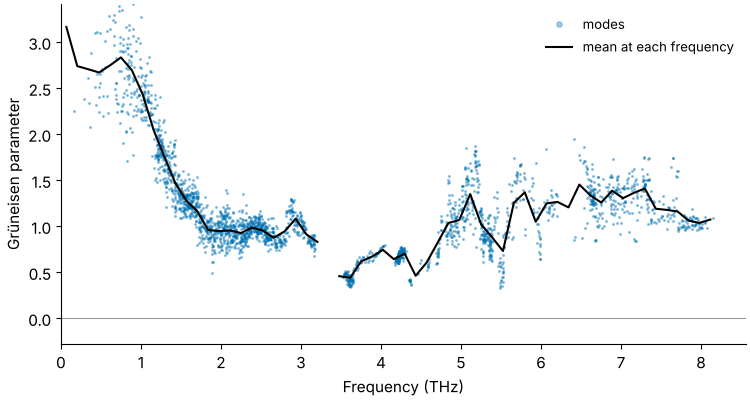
The volume Grüneisen parameters of 2,500 modes of F2-1 picked at random from the mesh, of which 13 lie outside the plot. A positive one softens as the crystal swells. Modes with a negative one hold 0.0% of the heat capacity at 300 K.

#### Expansion to first order

Warming at a fixed cell builds up a thermal pressure, positive in compression, whose slope with temperature is Σ c·γᵢ/V over the modes, where c is a mode's heat capacity. Letting the cell yield turns that into α = S·Σ c·γ/V. At 300 K, Cv = 2.8985 k per atom and V = 29.748 Å³ per atom, so Cv/V = 1.3452 MPa/K.

| Direction | γ, weighted by heat capacity | Thermal pressure's slope (MPa/K) | α (10⁻⁶/K) |
| --- | --- | --- | --- |
| xx | 1.124 | 1.512 | 24.05 |
| yy | 1.226 | 1.649 | 24.14 |
| zz | 1.233 | 1.658 | 32.98 |
| yz | 0.000 | 0.000 | −0.01 |
| xz | 0.058 | 0.077 | 0.18 |
| xy | 0.000 | 0.000 | 0.00 |

The first three add up to a volume coefficient of 81.2×10⁻⁶/K, and the shears are engineering strains. The tensor's principal values are 24.0, 24.1, 33.0×10⁻⁶/K. Zero-point motion alone swells the static cell by 0.65% in volume. The heat capacity at constant pressure adds T·V·α·C·α, which is 0.0846 k per atom at 300 K.

| T (K) | γ = αBV/Cv | α along a (10⁻⁶/K) | along b | along c | α volume | Volume over the static one (%) | Cp (J/(K mol of atoms)) |
| --- | --- | --- | --- | --- | --- | --- | --- |
| 30 | 1.491 | 9.72 | 8.66 | 13.08 | 31.45 | 0.687 | 7.455 |
| 40 | 1.378 | 12.29 | 11.12 | 16.58 | 39.99 | 0.723 | 10.265 |
| 50 | 1.315 | 14.15 | 12.99 | 19.52 | 46.66 | 0.767 | 12.568 |
| 75 | 1.243 | 17.39 | 16.49 | 24.88 | 58.76 | 0.899 | 16.781 |
| 100 | 1.217 | 19.54 | 18.93 | 27.99 | 66.46 | 1.057 | 19.439 |
| 125 | 1.205 | 20.98 | 20.59 | 29.79 | 71.36 | 1.229 | 21.132 |
| 150 | 1.199 | 21.95 | 21.71 | 30.89 | 74.55 | 1.412 | 22.249 |
| 200 | 1.193 | 23.10 | 23.04 | 32.07 | 78.20 | 1.795 | 23.577 |
| 250 | 1.190 | 23.70 | 23.74 | 32.65 | 80.09 | 2.191 | 24.322 |
| 300 | 1.189 | 24.05 | 24.14 | 32.98 | 81.17 | 2.595 | 24.803 |
| 350 | 1.188 | 24.27 | 24.40 | 33.18 | 81.84 | 3.002 | 25.151 |
| 400 | 1.187 | 24.41 | 24.56 | 33.31 | 82.28 | 3.413 | 25.423 |
| 450 | 1.187 | 24.51 | 24.68 | 33.40 | 82.59 | 3.825 | 25.652 |
| 500 | 1.187 | 24.59 | 24.77 | 33.46 | 82.81 | 4.238 | 25.851 |
| 600 | 1.187 | 24.68 | 24.88 | 33.55 | 83.11 | 5.068 | 26.200 |

Under 30 K the mesh is too coarse for the few modes that count. By 700 K the strain from warming has passed 1.7% in the mean or 3% in one direction, and a theory of first order gives no value.

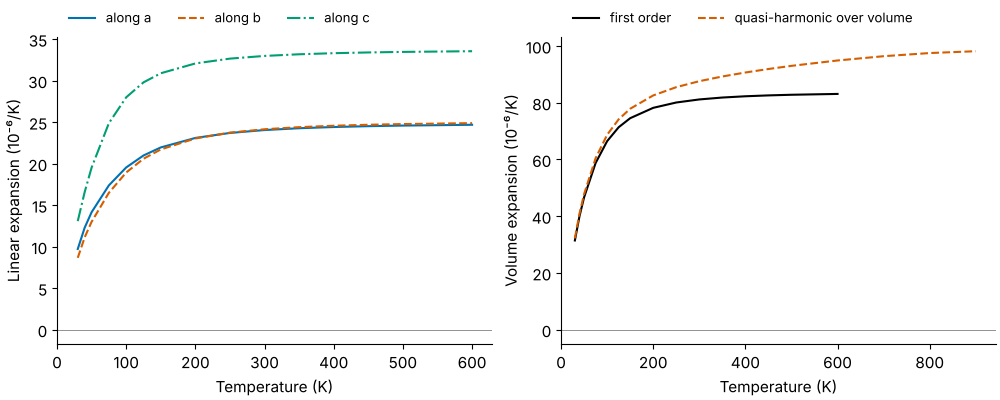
The coefficients of thermal expansion of F2-1, along the conventional cell's axes to first order (left) and of its volume (right). The first-order curves end before the strain from warming passes 1.7% in the mean or 3% in one direction. The quasi-harmonic curve ends where its least free energy leaves the volumes in the fit, or at 1,000 K.

#### The quasi-harmonic approximation over volume

At each of these volumes the cell's shape and the atoms were relaxed in the static potential, and the phonons were calculated again. Energies are in meV per atom, the static one being measured from the static minimum.

| Change (%) | Volume (Å³/atom) | Static energy | Static pressure (GPa) | Lowest mode (THz) | Mean (THz) | Phonons' free energy at 0 K | 300 K | 600 K | 900 K | In the fit |
| --- | --- | --- | --- | --- | --- | --- | --- | --- | --- | --- |
| −3.5 | 28.707 | 2.48 | 0.804 | 0.13 | 3.642 | 22.59 | −55.40 | −220.52 | −425.74 | yes |
| −2.0 | 29.153 | 0.78 | 0.430 | 0.12 | 3.578 | 22.19 | −56.93 | −223.50 | −430.18 | yes |
| −1.0 | 29.451 | 0.19 | 0.206 | 0.12 | 3.537 | 21.94 | −57.92 | −225.43 | −433.07 | yes |
| 0.0 | 29.748 | 0.00 | 0.000 | 0.12 | 3.498 | 21.70 | −58.88 | −227.32 | −435.88 | yes |
| 1.0 | 30.046 | 0.18 | −0.189 | 0.11 | 3.460 | 21.47 | −59.82 | −229.14 | −438.61 | yes |
| 2.0 | 30.343 | 0.69 | −0.361 | 0.11 | 3.424 | 21.24 | −60.73 | −230.94 | −441.29 | yes |
| 3.5 | 30.790 | 2.03 | −0.592 | 0.10 | 3.373 | 20.93 | −62.07 | −233.55 | −445.19 | yes |
| 5.0 | 31.236 | 3.96 | −0.791 | 0.10 | 3.325 | 20.63 | −63.35 | −236.05 | −448.92 | yes |
| 7.0 | 31.831 | 7.32 | −1.010 | 0.09 | 3.266 | 20.26 | −64.95 | −239.18 | −453.60 | yes |
| 9.5 | 32.574 | 12.51 | −1.216 | 0.08 | 3.202 | 19.87 | −66.80 | −242.83 | −459.05 | yes |

The static energy is fitted by a third-order Birch–Murnaghan curve, which gives the calculated pressures within 0.01 GPa, and the phonons' free energy by a parabola, which misses it at 300 K by at most 0.010 meV per atom. Their sum F is least at the equilibrium volume. There B = V·∂²F/∂V², α = (∂s/∂V)/B with s the entropy, and Cp = Cv + T·V·B·α².

| T (K) | Volume (Å³/atom) | B (GPa) | α volume (10⁻⁶/K) | The same to first order | Cp (J/(K mol of atoms)) |
| --- | --- | --- | --- | --- | --- |
| 0 | 29.9399 | 19.2 | 0.0 | 0.0 | 0.000 |
| 50 | 29.9766 | 19.1 | 47.8 | 46.7 | 12.649 |
| 75 | 30.0173 | 18.9 | 60.4 | 58.8 | 16.873 |
| 100 | 30.0656 | 18.7 | 68.7 | 66.5 | 19.532 |
| 125 | 30.1197 | 18.5 | 74.1 | 71.4 | 21.221 |
| 150 | 30.1777 | 18.3 | 77.9 | 74.6 | 22.332 |
| 200 | 30.2986 | 17.9 | 82.6 | 78.2 | 23.650 |
| 250 | 30.4262 | 17.5 | 85.5 | 80.1 | 24.389 |
| 300 | 30.5587 | 17.1 | 87.6 | 81.2 | 24.868 |
| 350 | 30.6940 | 16.7 | 89.3 | 81.8 | 25.215 |
| 400 | 30.8323 | 16.3 | 90.7 | 82.3 | 25.488 |
| 450 | 30.9734 | 15.9 | 91.9 | 82.6 | 25.717 |
| 500 | 31.1175 | 15.5 | 93.0 | 82.8 | 25.918 |
| 600 | 31.4114 | 14.8 | 94.9 | 83.1 | 26.264 |
| 700 | 31.7131 | 14.2 | 96.4 | none | 26.564 |
| 800 | 32.0224 | 13.6 | 97.5 | none | 26.828 |
| 900 | 32.3367 | 13.0 | 98.2 | none | 27.062 |

By 1000 K the least free energy has left the volumes in the fit, and no value is given.

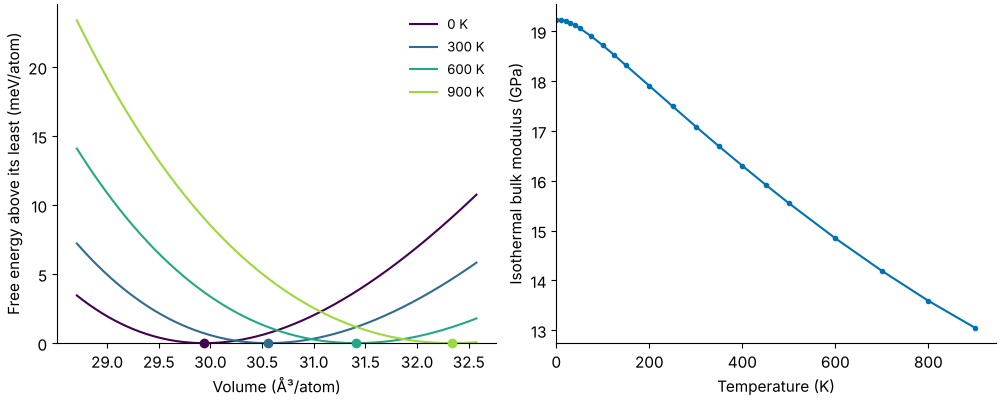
The fitted quasi-harmonic free energy of F2-1 against volume, each curve measured from its own lowest value, with a dot on each minimum that lies inside the range (left). The bulk modulus is the curvature at the minimum (right).

#### Error bars

The first-order calculation was repeated with a supercell of 672 atoms, a mesh of 6×6×2 and strains of ±1.0%. Its lowest mode is 0.20 THz. At 300 K the two runs give the following.

| Run | α along a (10⁻⁶/K) | along b | along c | α volume | γ = αBV/Cv | Static B (GPa) | Cp (J/(K mol of atoms)) | Entropy (J/(K mol of atoms)) |
| --- | --- | --- | --- | --- | --- | --- | --- | --- |
| Main | 24.05 | 24.14 | 32.98 | 81.17 | 1.19 | 19.70 | 24.80 | 44.75 |
| Repeated | 23.93 | 24.18 | 33.12 | 81.23 | 1.19 | 19.73 | 24.81 | 44.75 |

The fit over volume was repeated without an outer volume.

| Fit | B (GPa) | α volume (10⁻⁶/K) |
| --- | --- | --- |
| All volumes | 17.09 | 87.60 |
| Without the smallest | 17.14 | 87.42 |
| Without the largest | 17.10 | 87.62 |

| Value | Source | Arithmetic | Change |
| --- | --- | --- | --- |
| Volume expansion, first order (10⁻⁶/K) | supercell, mesh and strain | 81.23 − 81.17 | 0.06 |
| Volume expansion, first order (10⁻⁶/K) | the two theories | 87.60 − 81.17 | 6.43 |
| Volume expansion, quasi-harmonic over volume (10⁻⁶/K) | the two theories | 81.17 − 87.60 | −6.43 |
| Volume expansion, quasi-harmonic over volume (10⁻⁶/K) | the fit's range | 87.42 − 87.60 | −0.18 |
| Grüneisen parameter, αBV/Cv | supercell, mesh and strain | 1.19 − 1.19 | 0.00 |
| Grüneisen parameter, αBV/Cv | the two theories | 6.43 × 0.0146, which is BV/Cv in 10⁶ K | 0.09 |
| Cp (J/(K mol of atoms)) | supercell, mesh and strain | 24.81 − 24.80 | 0.01 |
| Cp (J/(K mol of atoms)) | the expansion's bar | 2 × 6.43/81.17 × 0.70, which is Cp − Cv | 0.11 |
| Vibrational entropy (J/(K mol of atoms)) | supercell, mesh and strain | 44.75 − 44.75 | 0.00 |
| Static bulk modulus (GPa) | supercell, mesh and strain | 19.73 − 19.70 | 0.03 |
| Bulk modulus, quasi-harmonic over volume (GPa) | the fit's range | 17.14 − 17.09 | 0.05 |

A value's bar is the root of the sum of the squares of its changes, and at least one in the last place that is printed.

### The polymorph's values

| At 300 K | Value | Error bar | The bar covers |
| --- | --- | --- | --- |
| Volume expansion, first order (10⁻⁶/K) | 81.2 | ±6.4 | supercell, mesh and strain; the two theories |
| Volume expansion, quasi-harmonic over volume (10⁻⁶/K) | 87.6 | ±6.4 | the two theories; the fit's range |
| Grüneisen parameter, αBV/Cv | 1.19 | ±0.09 | supercell, mesh and strain; the two theories |
| Cp (J/(K mol of atoms)) | 24.80 | ±0.11 | supercell, mesh and strain; the expansion's bar |
| Vibrational entropy (J/(K mol of atoms)) | 44.75 | ±0.01 | supercell, mesh and strain |
| Static bulk modulus (GPa) | 19.7 | ±0.1 | supercell, mesh and strain |
| Bulk modulus, quasi-harmonic over volume (GPa) | 17.1 | ±0.1 | the fit's range |
| Cp (J/(g K)) | 0.251 | ±0.001 | supercell, mesh and strain; the expansion's bar |
| Debye temperature of the hot limit, from the mean square frequency (K) | 252 | not calculated | nothing |

The linear expansion of F2-1 at 300 K, to first order and in 10⁻⁶/K, is:

| Run | Along a | Along b | Along c | Least principal value | Middle | Greatest |
| --- | --- | --- | --- | --- | --- | --- |
| Main | 24.0 | 24.1 | 33.0 | 24.0 | 24.1 | 33.0 |
| Repeated with other settings | 23.9 | 24.2 | 33.1 | 23.9 | 24.2 | 33.1 |

As a test, six supercells were drawn from the harmonic phonons' own distribution of displacements, with zero-point motion. This is the rms force that the harmonic constants miss in them, as a share of the whole, at the first of 100, 300 and 600 K where it passes 40%. The test's supercell is smaller than the phonons', and has harmonic constants of its own. A large share need not shift an element's mean frequency much.

| T (K) | All atoms of F2-1 | Li | Ga | Pd | I |
| --- | --- | --- | --- | --- | --- |
| 300 | 36% | 57% | 31% | 31% | 35% |
| 600 | 50% | 67% | 45% | 50% | 48% |

No bar covers anharmonicity beyond the quasi-harmonic level or the functional's error. In F2-1 50% of the rms force at 600 K isn't harmonic, so its values at that temperature and above are rough. For Li in F2-1 57% of the rms force isn't harmonic at 300 K, so that element's motion is rough from there. No separate long-range electric term is added to the phonons, so the splitting of longitudinal from transverse optical modes is missing at Γ and rough near it. Values above room temperature assume that the phase survives.

## Thermal conductivity of the lattice of polymorph F2-1

The phonons here are calculated in the learned interatomic potential that was used for the structure search.

Phonons carry heat in two ways. Each mode travels as a particle until it is scattered, which gives κ = Σ c·v·v·τ/V from its heat capacity c, group velocity v and lifetime τ. Where branches lie closer together than their widths, heat also passes between them like a wave. That second part, the coherence, comes from the terms of the Green–Kubo formula that join two different branches at one wave vector, each weighted by a Lorentzian of their difference in frequency with the sum of their widths. It is negligible in simple crystals, but its share grows with temperature, and it can dominate in large or soft cells. Both need the modes' widths, and so the cubic part of the energy.

### Polymorph F2-1

The structure (56 atoms in the primitive cell) is at rest in the potential, and its harmonic constants come from a supercell of 1456 atoms.

#### How anharmonic it is

Six supercells were drawn at each temperature from the harmonic phonons' own distribution of displacements, with zero-point motion and without modes under 0.3 THz. The measure is the rms of the force that the harmonic constants miss, over the rms of the whole force. The test's supercell is smaller than the phonons', and has harmonic constants of its own. Perturbation theory is taken here to be rough where that passes 0.4.

| T (K) | All atoms | Li | Ga | Pd | I |
| --- | --- | --- | --- | --- | --- |
| 100 | 0.212 | 0.294 | 0.185 | 0.217 | 0.213 |
| 300 | 0.357 | 0.567 | 0.310 | 0.315 | 0.352 |
| 600 | 0.498 | 0.670 | 0.450 | 0.501 | 0.485 |

#### Third-order force constants

Each atom of the primitive cell was moved by ±0.03 Å along each axis, together with each atom within 6.65 Å of it, in a supercell of 224 atoms. That took 81,072 supercells. From the force F on a third atom, Φ = −[F(+,+) − F(+,−) − F(−,+) + F(−,−)]/(4h²), where h is the step. The constants were kept for the 43,196 ordered sets of three atoms, the first in the primitive cell, that all lie within that range of one another. They should not depend on the order of the three, and averaging over the orders changed them by 1.10%. They should also sum to zero over any one atom, since moving the whole crystal costs nothing. The cut-off breaks that rule slightly, and restoring it changed them by 1.09%.

#### Widths

A mode decays into two others, or merges with one, at a rate given by the golden rule, and its width is that rate over 2π. The sum runs over a mesh of 108 wave vectors, of which 40 are distinct, with tetrahedra for the conservation of energy. Natural isotopes add a width that doesn't depend on temperature. Widths here are full widths in THz, and a lifetime is τ = 1/(2π × width). These are the optical modes at Γ. The rule fails for a mode that is wider than its frequency, and overstates the isotopes' width in a flat branch. No separate long-range electric term is added to the phonons, so the splitting of longitudinal from transverse optical modes is missing at Γ and rough near it.

| Mode | THz | Width at 100 K | 300 K | 600 K | From isotopes | Lifetime at 300 K (ps) |
| --- | --- | --- | --- | --- | --- | --- |
| 4 | 0.57 | 0.0043 | 0.0148 | 0.0300 | 0.0000 | 10.8 |
| 5 | 0.60 | 0.0047 | 0.0166 | 0.0338 | 0.0000 | 9.59 |
| 6 | 0.64 | 0.0046 | 0.0161 | 0.0327 | 0.0000 | 9.88 |
| 7 | 0.65 | 0.0049 | 0.0182 | 0.0374 | 0.0000 | 8.73 |
| 8 | 0.85 | 0.0121 | 0.0414 | 0.0841 | 0.0000 | 3.84 |
| 9 | 0.88 | 0.0155 | 0.0549 | 0.1119 | 0.0000 | 2.90 |
| 10 | 0.93 | 0.0123 | 0.0439 | 0.0895 | 0.0000 | 3.63 |
| 11 | 1.04 | 0.0262 | 0.0874 | 0.1770 | 0.0000 | 1.82 |
| 12 | 1.06 | 0.0223 | 0.0797 | 0.1627 | 0.0001 | 2.00 |
| 13 | 1.14 | 0.0165 | 0.0694 | 0.1445 | 0.0000 | 2.29 |
| 14 | 1.18 | 0.0107 | 0.0366 | 0.0743 | 0.0000 | 4.35 |
| 15 | 1.21 | 0.0221 | 0.0748 | 0.1517 | 0.0000 | 2.13 |
| 16 | 1.22 | 0.0127 | 0.0505 | 0.1044 | 0.0000 | 3.15 |
| 17 | 1.27 | 0.0191 | 0.0783 | 0.1624 | 0.0000 | 2.03 |
| 18 | 1.28 | 0.0150 | 0.0574 | 0.1182 | 0.0000 | 2.77 |
| 19 | 1.28 | 0.0202 | 0.0677 | 0.1371 | 0.0000 | 2.35 |
| 20 | 1.32 | 0.0191 | 0.0671 | 0.1368 | 0.0000 | 2.37 |
| 21 | 1.34 | 0.0148 | 0.0616 | 0.1281 | 0.0001 | 2.58 |
| 22 | 1.35 | 0.0220 | 0.0821 | 0.1686 | 0.0000 | 1.94 |
| 23 | 1.38 | 0.0149 | 0.0614 | 0.1275 | 0.0000 | 2.59 |
| 24 | 1.42 | 0.0201 | 0.0777 | 0.1602 | 0.0000 | 2.05 |
| 25 | 1.45 | 0.0152 | 0.0556 | 0.1138 | 0.0000 | 2.86 |
| 26 | 1.46 | 0.0130 | 0.0471 | 0.0963 | 0.0000 | 3.38 |
| 27 | 1.50 | 0.0392 | 0.1358 | 0.2759 | 0.0001 | 1.17 |
| 28 | 1.51 | 0.0195 | 0.0719 | 0.1472 | 0.0000 | 2.21 |
| 29 | 1.58 | 0.0096 | 0.0327 | 0.0665 | 0.0000 | 4.86 |
| 30 | 1.59 | 0.0127 | 0.0430 | 0.0873 | 0.0000 | 3.70 |
| 31 | 1.62 | 0.0107 | 0.0361 | 0.0731 | 0.0001 | 4.41 |
| 32 | 1.62 | 0.0079 | 0.0267 | 0.0541 | 0.0001 | 5.95 |
| 33 | 1.63 | 0.0106 | 0.0362 | 0.0734 | 0.0000 | 4.39 |
| 34 | 1.64 | 0.0087 | 0.0299 | 0.0607 | 0.0001 | 5.32 |
| 35 | 1.66 | 0.0110 | 0.0384 | 0.0782 | 0.0000 | 4.14 |
| 36 | 1.67 | 0.0134 | 0.0458 | 0.0931 | 0.0000 | 3.47 |
| 37 | 1.69 | 0.0173 | 0.0588 | 0.1193 | 0.0000 | 2.71 |
| 38 | 1.70 | 0.0117 | 0.0421 | 0.0860 | 0.0000 | 3.78 |
| 39 | 1.71 | 0.0128 | 0.0428 | 0.0867 | 0.0000 | 3.71 |
| 40 | 1.72 | 0.0106 | 0.0382 | 0.0780 | 0.0000 | 4.16 |
| 41 | 1.75 | 0.0179 | 0.0724 | 0.1497 | 0.0000 | 2.20 |
| 42 | 1.77 | 0.0123 | 0.0453 | 0.0929 | 0.0000 | 3.51 |
| 43 | 1.79 | 0.0114 | 0.0411 | 0.0840 | 0.0000 | 3.87 |
| 44 | 1.80 | 0.0133 | 0.0495 | 0.1016 | 0.0000 | 3.21 |
| 45 | 1.81 | 0.0103 | 0.0365 | 0.0743 | 0.0000 | 4.36 |
| 46 | 1.83 | 0.0124 | 0.0473 | 0.0972 | 0.0000 | 3.37 |
| 47 | 1.88 | 0.0122 | 0.0437 | 0.0891 | 0.0000 | 3.64 |
| 48 | 1.89 | 0.0119 | 0.0437 | 0.0895 | 0.0001 | 3.63 |
| 49 | 1.89 | 0.0118 | 0.0408 | 0.0831 | 0.0001 | 3.88 |
| 50 | 1.91 | 0.0120 | 0.0439 | 0.0897 | 0.0001 | 3.62 |
| 51 | 1.92 | 0.0148 | 0.0532 | 0.1087 | 0.0001 | 2.99 |
| 52 | 1.95 | 0.0142 | 0.0489 | 0.0994 | 0.0001 | 3.25 |
| 53 | 1.97 | 0.0105 | 0.0367 | 0.0748 | 0.0001 | 4.33 |
| 54 | 1.99 | 0.0155 | 0.0577 | 0.1184 | 0.0001 | 2.75 |
| 55 | 1.99 | 0.0088 | 0.0298 | 0.0605 | 0.0001 | 5.32 |
| 56 | 2.01 | 0.0230 | 0.0857 | 0.1757 | 0.0002 | 1.85 |
| 57 | 2.01 | 0.0162 | 0.0542 | 0.1099 | 0.0002 | 2.93 |
| 58 | 2.05 | 0.0151 | 0.0561 | 0.1150 | 0.0001 | 2.83 |
| 59 | 2.06 | 0.0134 | 0.0491 | 0.1006 | 0.0001 | 3.23 |
| 60 | 2.06 | 0.0135 | 0.0485 | 0.0991 | 0.0001 | 3.27 |
| 61 | 2.10 | 0.0166 | 0.0620 | 0.1272 | 0.0001 | 2.56 |
| 62 | 2.16 | 0.0285 | 0.0939 | 0.1900 | 0.0002 | 1.69 |
| 63 | 2.24 | 0.0331 | 0.1061 | 0.2139 | 0.0002 | 1.50 |
| 64 | 2.26 | 0.0407 | 0.1285 | 0.2586 | 0.0001 | 1.24 |
| 65 | 2.28 | 0.0398 | 0.1249 | 0.2512 | 0.0002 | 1.27 |
| 66 | 2.30 | 0.0347 | 0.1122 | 0.2263 | 0.0003 | 1.41 |
| 67 | 2.31 | 0.0400 | 0.1251 | 0.2515 | 0.0003 | 1.27 |
| 68 | 2.32 | 0.0261 | 0.0850 | 0.1717 | 0.0001 | 1.87 |
| 69 | 2.36 | 0.0253 | 0.0814 | 0.1641 | 0.0001 | 1.95 |
| 70 | 2.36 | 0.0292 | 0.0935 | 0.1885 | 0.0001 | 1.70 |
| 71 | 2.39 | 0.0313 | 0.0972 | 0.1953 | 0.0000 | 1.64 |
| 72 | 2.40 | 0.0218 | 0.0732 | 0.1484 | 0.0001 | 2.17 |
| 73 | 2.42 | 0.0272 | 0.0859 | 0.1729 | 0.0000 | 1.85 |
| 74 | 2.45 | 0.0235 | 0.0736 | 0.1479 | 0.0000 | 2.16 |
| 75 | 2.45 | 0.0231 | 0.0729 | 0.1466 | 0.0001 | 2.18 |
| 76 | 2.48 | 0.0224 | 0.0700 | 0.1407 | 0.0000 | 2.27 |
| 77 | 2.48 | 0.0306 | 0.0955 | 0.1920 | 0.0001 | 1.67 |
| 78 | 2.50 | 0.0291 | 0.0928 | 0.1869 | 0.0001 | 1.71 |
| 79 | 2.52 | 0.0388 | 0.1192 | 0.2392 | 0.0001 | 1.33 |
| 80 | 2.53 | 0.0192 | 0.0607 | 0.1223 | 0.0000 | 2.62 |
| 81 | 2.54 | 0.0142 | 0.0462 | 0.0932 | 0.0000 | 3.44 |
| 82 | 2.55 | 0.0208 | 0.0668 | 0.1347 | 0.0001 | 2.38 |
| 83 | 2.58 | 0.0370 | 0.1182 | 0.2382 | 0.0002 | 1.34 |
| 84 | 2.64 | 0.0491 | 0.1519 | 0.3051 | 0.0002 | 1.05 |
| 85 | 2.64 | 0.0393 | 0.1242 | 0.2499 | 0.0002 | 1.28 |
| 86 | 2.66 | 0.0328 | 0.1048 | 0.2112 | 0.0000 | 1.52 |
| 87 | 2.72 | 0.0288 | 0.0931 | 0.1878 | 0.0000 | 1.71 |
| 88 | 2.76 | 0.0286 | 0.0904 | 0.1818 | 0.0000 | 1.76 |
| 89 | 2.78 | 0.0529 | 0.1670 | 0.3361 | 0.0002 | 0.952 |
| 90 | 2.90 | 0.0782 | 0.2413 | 0.4845 | 0.0002 | 0.659 |
| 91 | 2.91 | 0.0604 | 0.1864 | 0.3742 | 0.0001 | 0.854 |
| 92 | 2.96 | 0.0407 | 0.1269 | 0.2550 | 0.0001 | 1.25 |
| 93 | 3.07 | 0.0453 | 0.1437 | 0.2895 | 0.0001 | 1.11 |
| 94 | 3.08 | 0.0443 | 0.1398 | 0.2813 | 0.0000 | 1.14 |
| 95 | 3.13 | 0.0639 | 0.2012 | 0.4048 | 0.0004 | 0.789 |
| 96 | 3.17 | 0.0702 | 0.2181 | 0.4381 | 0.0010 | 0.726 |
| 97 | 3.55 | 0.0563 | 0.1764 | 0.3547 | 0.0002 | 0.901 |
| 98 | 3.57 | 0.0536 | 0.1627 | 0.3259 | 0.0006 | 0.975 |
| 99 | 3.58 | 0.0559 | 0.1770 | 0.3564 | 0.0011 | 0.894 |
| 100 | 3.58 | 0.0625 | 0.1950 | 0.3920 | 0.0008 | 0.813 |
| 101 | 3.62 | 0.0628 | 0.1942 | 0.3899 | 0.0004 | 0.818 |
| 102 | 3.82 | 0.0950 | 0.2825 | 0.5647 | 0.0004 | 0.563 |
| 103 | 3.85 | 0.1085 | 0.3200 | 0.6392 | 0.0006 | 0.496 |
| 104 | 4.06 | 0.0897 | 0.2604 | 0.5194 | 0.0000 | 0.611 |
| 105 | 4.22 | 0.0504 | 0.1488 | 0.2973 | 0.0023 | 1.05 |
| 106 | 4.23 | 0.0415 | 0.1234 | 0.2468 | 0.0010 | 1.28 |
| 107 | 4.25 | 0.0525 | 0.1557 | 0.3113 | 0.0024 | 1.01 |
| 108 | 4.25 | 0.0562 | 0.1694 | 0.3392 | 0.0025 | 0.926 |
| 109 | 4.26 | 0.0671 | 0.1996 | 0.3992 | 0.0168 | 0.735 |
| 110 | 4.27 | 0.0595 | 0.1727 | 0.3443 | 0.0156 | 0.845 |
| 111 | 4.27 | 0.0455 | 0.1352 | 0.2703 | 0.0005 | 1.17 |
| 112 | 4.30 | 0.0408 | 0.1213 | 0.2426 | 0.0028 | 1.28 |
| 113 | 4.34 | 0.1133 | 0.3590 | 0.7229 | 0.0000 | 0.443 |
| 114 | 4.73 | 0.1146 | 0.3675 | 0.7407 | 0.0032 | 0.429 |
| 115 | 4.76 | 0.1533 | 0.5074 | 1.0259 | 0.0295 | 0.296 |
| 116 | 4.81 | 0.1709 | 0.5619 | 1.1355 | 0.0102 | 0.278 |
| 117 | 4.87 | 0.1122 | 0.3564 | 0.7177 | 0.0296 | 0.412 |
| 118 | 4.88 | 0.1174 | 0.3797 | 0.7661 | 0.0161 | 0.402 |
| 119 | 4.92 | 0.1640 | 0.5468 | 1.1064 | 0.0207 | 0.280 |
| 120 | 4.96 | 0.1440 | 0.4849 | 0.9823 | 0.0269 | 0.311 |
| 121 | 5.01 | 0.1059 | 0.3398 | 0.6852 | 0.0063 | 0.460 |
| 122 | 5.04 | 0.1267 | 0.4117 | 0.8310 | 0.0032 | 0.384 |
| 123 | 5.11 | 0.1511 | 0.4978 | 1.0062 | 0.0369 | 0.298 |
| 124 | 5.12 | 0.1976 | 0.6597 | 1.3350 | 0.0441 | 0.226 |
| 125 | 5.19 | 0.1000 | 0.3203 | 0.6456 | 0.0094 | 0.483 |
| 126 | 5.22 | 0.1648 | 0.5438 | 1.0993 | 0.0252 | 0.280 |
| 127 | 5.28 | 0.1554 | 0.5100 | 1.0305 | 0.0282 | 0.296 |
| 128 | 5.30 | 0.0845 | 0.2556 | 0.5122 | 0.0475 | 0.525 |
| 129 | 5.30 | 0.0993 | 0.3109 | 0.6252 | 0.0139 | 0.490 |
| 130 | 5.36 | 0.1288 | 0.4001 | 0.8040 | 0.0564 | 0.349 |
| 131 | 5.37 | 0.1095 | 0.3394 | 0.6819 | 0.0262 | 0.435 |
| 132 | 5.43 | 0.2473 | 0.8241 | 1.6674 | 0.0069 | 0.192 |
| 133 | 5.46 | 0.2025 | 0.6893 | 1.3976 | 0.0107 | 0.227 |
| 134 | 5.47 | 0.3163 | 1.0874 | 2.2071 | 0.0161 | 0.144 |
| 135 | 5.49 | 0.1385 | 0.4508 | 0.9101 | 0.0305 | 0.331 |
| 136 | 5.50 | 0.1040 | 0.3306 | 0.6658 | 0.0450 | 0.424 |
| 137 | 5.51 | 0.4611 | 1.5847 | 3.2163 | 0.0126 | 0.0996 |
| 138 | 5.57 | 0.2087 | 0.6996 | 1.4164 | 0.0063 | 0.225 |
| 139 | 5.59 | 0.1576 | 0.5264 | 1.0653 | 0.0049 | 0.300 |
| 140 | 5.64 | 0.3224 | 1.0153 | 2.0427 | 0.0110 | 0.155 |
| 141 | 5.69 | 0.4156 | 1.3046 | 2.6236 | 0.0154 | 0.121 |
| 142 | 5.99 | 0.5322 | 1.6085 | 3.2221 | 0.0120 | 0.0982 |
| 143 | 6.09 | 0.5172 | 1.5311 | 3.0600 | 0.0482 | 0.101 |
| 144 | 6.57 | 0.3258 | 0.9511 | 1.8983 | 0.0481 | 0.159 |
| 145 | 6.61 | 0.2986 | 0.8531 | 1.6983 | 0.1555 | 0.158 |
| 146 | 6.64 | 0.3010 | 0.8789 | 1.7541 | 0.0739 | 0.167 |
| 147 | 6.64 | 0.3082 | 0.8738 | 1.7381 | 0.1128 | 0.161 |
| 148 | 6.65 | 0.3301 | 0.9334 | 1.8561 | 0.1021 | 0.154 |
| 149 | 6.65 | 0.3395 | 0.9503 | 1.8876 | 0.1172 | 0.149 |
| 150 | 6.67 | 0.3070 | 0.8850 | 1.7636 | 0.1012 | 0.161 |
| 151 | 6.68 | 0.3593 | 1.0029 | 1.9911 | 0.0615 | 0.150 |
| 152 | 6.68 | 0.4584 | 1.3349 | 2.6636 | 0.0294 | 0.117 |
| 153 | 6.87 | 0.3205 | 0.9233 | 1.8398 | 0.0629 | 0.161 |
| 154 | 6.90 | 0.3500 | 0.9888 | 1.9660 | 0.0560 | 0.152 |
| 155 | 6.94 | 0.3728 | 1.0825 | 2.1590 | 0.0712 | 0.138 |
| 156 | 6.99 | 0.3834 | 1.0538 | 2.0885 | 0.0299 | 0.147 |
| 157 | 7.06 | 0.3401 | 0.9405 | 1.8652 | 0.0154 | 0.166 |
| 158 | 7.15 | 0.4109 | 1.1086 | 2.1922 | 0.0706 | 0.135 |
| 159 | 7.25 | 0.4668 | 1.2766 | 2.5281 | 0.0569 | 0.119 |
| 160 | 7.38 | 0.5340 | 1.4365 | 2.8393 | 0.0373 | 0.108 |
| 161 | 7.59 | 0.3952 | 1.0493 | 2.0705 | 0.0489 | 0.145 |
| 162 | 7.76 | 0.4768 | 1.2609 | 2.4867 | 0.0759 | 0.119 |
| 163 | 7.77 | 0.4400 | 1.1683 | 2.3051 | 0.0692 | 0.129 |
| 164 | 7.78 | 0.4321 | 1.1424 | 2.2529 | 0.0599 | 0.132 |
| 165 | 7.83 | 0.5196 | 1.3780 | 2.7185 | 0.0557 | 0.111 |
| 166 | 7.87 | 0.5005 | 1.3212 | 2.6050 | 0.0613 | 0.115 |
| 167 | 7.96 | 0.5108 | 1.3472 | 2.6558 | 0.1350 | 0.107 |
| 168 | 7.97 | 0.6900 | 1.8513 | 3.6566 | 0.0411 | 0.0841 |

Over the whole mesh at 300 K, with the branches numbered by frequency and the means weighted by heat capacity:

| Branch | Mean THz | Heat capacity (kJ/(m³ K)) | Mean speed (km/s) | Mean width (THz) | Particle conductivity (mW/(m K)) |
| --- | --- | --- | --- | --- | --- |
| 1 | 0.55 | 8.2 | 0.866 | 0.0296 | 39.4 |
| 2 | 0.60 | 8.2 | 0.910 | 0.0251 | 37.2 |
| 3 | 0.66 | 8.2 | 0.887 | 0.0258 | 35.3 |
| 4 | 0.69 | 8.3 | 0.706 | 0.0287 | 16.2 |
| 5 | 0.77 | 8.3 | 0.741 | 0.0397 | 26.9 |
| 6 | 0.83 | 8.3 | 0.482 | 0.0403 | 5.5 |
| 7 | 0.88 | 8.3 | 0.456 | 0.0393 | 3.9 |
| 8 | 0.94 | 8.3 | 0.344 | 0.0469 | 1.6 |
| 9 | 0.98 | 8.3 | 0.403 | 0.0474 | 2.4 |
| 10 | 1.02 | 8.3 | 0.329 | 0.0467 | 1.4 |
| 11 | 1.07 | 8.3 | 0.308 | 0.0498 | 1.3 |
| 12 | 1.11 | 8.3 | 0.215 | 0.0563 | 0.6 |
| 13 | 1.15 | 8.3 | 0.212 | 0.0643 | 0.4 |
| 14 | 1.18 | 8.3 | 0.235 | 0.0600 | 0.6 |
| 15 | 1.21 | 8.3 | 0.152 | 0.0550 | 0.2 |
| 16 | 1.23 | 8.3 | 0.159 | 0.0558 | 0.3 |
| 17 | 1.25 | 8.3 | 0.152 | 0.0604 | 0.2 |
| 18 | 1.27 | 8.3 | 0.143 | 0.0589 | 0.2 |
| 19 | 1.30 | 8.3 | 0.165 | 0.0570 | 0.3 |
| 20 | 1.32 | 8.3 | 0.132 | 0.0639 | 0.2 |
| 21 | 1.34 | 8.3 | 0.115 | 0.0614 | 0.1 |
| 22 | 1.36 | 8.3 | 0.126 | 0.0577 | 0.2 |
| 23 | 1.38 | 8.3 | 0.130 | 0.0583 | 0.2 |
| 24 | 1.41 | 8.3 | 0.122 | 0.0593 | 0.2 |
| 25 | 1.43 | 8.3 | 0.122 | 0.0585 | 0.1 |
| 26 | 1.46 | 8.2 | 0.130 | 0.0555 | 0.2 |
| 27 | 1.49 | 8.2 | 0.134 | 0.0576 | 0.2 |
| 28 | 1.52 | 8.2 | 0.182 | 0.0537 | 0.4 |
| 29 | 1.54 | 8.2 | 0.135 | 0.0479 | 0.2 |
| 30 | 1.56 | 8.2 | 0.126 | 0.0435 | 0.2 |
| 31 | 1.58 | 8.2 | 0.140 | 0.0443 | 0.2 |
| 32 | 1.60 | 8.2 | 0.124 | 0.0430 | 0.2 |
| 33 | 1.61 | 8.2 | 0.103 | 0.0465 | 0.1 |
| 34 | 1.63 | 8.2 | 0.107 | 0.0487 | 0.1 |
| 35 | 1.64 | 8.2 | 0.109 | 0.0501 | 0.1 |
| 36 | 1.66 | 8.2 | 0.118 | 0.0513 | 0.2 |
| 37 | 1.68 | 8.2 | 0.102 | 0.0533 | 0.1 |
| 38 | 1.70 | 8.2 | 0.087 | 0.0536 | 0.1 |
| 39 | 1.72 | 8.2 | 0.104 | 0.0529 | 0.1 |
| 40 | 1.74 | 8.2 | 0.105 | 0.0577 | 0.1 |
| 41 | 1.76 | 8.2 | 0.117 | 0.0602 | 0.1 |
| 42 | 1.78 | 8.2 | 0.132 | 0.0596 | 0.2 |
| 43 | 1.80 | 8.2 | 0.122 | 0.0553 | 0.1 |
| 44 | 1.82 | 8.2 | 0.151 | 0.0548 | 0.2 |
| 45 | 1.84 | 8.2 | 0.146 | 0.0515 | 0.2 |
| 46 | 1.86 | 8.2 | 0.158 | 0.0525 | 0.3 |
| 47 | 1.88 | 8.2 | 0.154 | 0.0574 | 0.3 |
| 48 | 1.91 | 8.2 | 0.177 | 0.0568 | 0.3 |
| 49 | 1.93 | 8.2 | 0.157 | 0.0556 | 0.3 |
| 50 | 1.95 | 8.2 | 0.181 | 0.0589 | 0.3 |
| 51 | 1.98 | 8.2 | 0.192 | 0.0587 | 0.3 |
| 52 | 2.00 | 8.2 | 0.165 | 0.0560 | 0.3 |
| 53 | 2.02 | 8.2 | 0.142 | 0.0575 | 0.2 |
| 54 | 2.03 | 8.2 | 0.139 | 0.0579 | 0.2 |
| 55 | 2.05 | 8.2 | 0.170 | 0.0577 | 0.3 |
| 56 | 2.06 | 8.2 | 0.171 | 0.0582 | 0.3 |
| 57 | 2.08 | 8.2 | 0.169 | 0.0556 | 0.3 |
| 58 | 2.09 | 8.2 | 0.144 | 0.0552 | 0.2 |
| 59 | 2.11 | 8.2 | 0.149 | 0.0585 | 0.2 |
| 60 | 2.13 | 8.2 | 0.159 | 0.0554 | 0.2 |
| 61 | 2.16 | 8.2 | 0.131 | 0.0639 | 0.2 |
| 62 | 2.18 | 8.2 | 0.185 | 0.0669 | 0.3 |
| 63 | 2.21 | 8.2 | 0.157 | 0.0770 | 0.2 |
| 64 | 2.23 | 8.2 | 0.123 | 0.0826 | 0.1 |
| 65 | 2.25 | 8.2 | 0.126 | 0.0823 | 0.1 |
| 66 | 2.27 | 8.2 | 0.126 | 0.0736 | 0.1 |
| 67 | 2.29 | 8.2 | 0.134 | 0.0801 | 0.1 |
| 68 | 2.31 | 8.2 | 0.148 | 0.0760 | 0.2 |
| 69 | 2.32 | 8.2 | 0.161 | 0.0751 | 0.2 |
| 70 | 2.34 | 8.2 | 0.136 | 0.0824 | 0.1 |
| 71 | 2.36 | 8.2 | 0.128 | 0.0842 | 0.1 |
| 72 | 2.38 | 8.2 | 0.124 | 0.0850 | 0.1 |
| 73 | 2.40 | 8.2 | 0.136 | 0.0920 | 0.1 |
| 74 | 2.42 | 8.2 | 0.131 | 0.0916 | 0.1 |
| 75 | 2.44 | 8.2 | 0.109 | 0.0939 | 0.1 |
| 76 | 2.46 | 8.2 | 0.109 | 0.0944 | 0.1 |
| 77 | 2.48 | 8.2 | 0.128 | 0.1019 | 0.1 |
| 78 | 2.50 | 8.2 | 0.144 | 0.1033 | 0.1 |
| 79 | 2.52 | 8.2 | 0.126 | 0.1077 | 0.1 |
| 80 | 2.54 | 8.2 | 0.112 | 0.0961 | 0.1 |
| 81 | 2.56 | 8.2 | 0.151 | 0.0910 | 0.1 |
| 82 | 2.58 | 8.2 | 0.160 | 0.0915 | 0.2 |
| 83 | 2.60 | 8.2 | 0.141 | 0.0914 | 0.1 |
| 84 | 2.62 | 8.2 | 0.128 | 0.0975 | 0.1 |
| 85 | 2.65 | 8.2 | 0.118 | 0.0941 | 0.1 |
| 86 | 2.69 | 8.2 | 0.268 | 0.1095 | 0.4 |
| 87 | 2.74 | 8.2 | 0.142 | 0.1178 | 0.1 |
| 88 | 2.79 | 8.2 | 0.137 | 0.1204 | 0.1 |
| 89 | 2.83 | 8.1 | 0.242 | 0.1408 | 0.3 |
| 90 | 2.87 | 8.1 | 0.151 | 0.1646 | 0.1 |
| 91 | 2.91 | 8.1 | 0.198 | 0.1443 | 0.2 |
| 92 | 2.95 | 8.1 | 0.171 | 0.1674 | 0.1 |
| 93 | 3.02 | 8.1 | 0.139 | 0.1745 | 0.1 |
| 94 | 3.05 | 8.1 | 0.333 | 0.2036 | 0.3 |
| 95 | 3.11 | 8.1 | 0.237 | 0.1854 | 0.2 |
| 96 | 3.16 | 8.1 | 0.129 | 0.2039 | 0.0 |
| 97 | 3.55 | 8.1 | 0.131 | 0.1570 | 0.1 |
| 98 | 3.57 | 8.1 | 0.118 | 0.1568 | 0.0 |
| 99 | 3.59 | 8.1 | 0.079 | 0.1734 | 0.0 |
| 100 | 3.61 | 8.1 | 0.070 | 0.1798 | 0.0 |
| 101 | 3.64 | 8.1 | 0.166 | 0.2028 | 0.1 |
| 102 | 3.73 | 8.0 | 0.383 | 0.2329 | 0.3 |
| 103 | 3.83 | 8.0 | 0.429 | 0.2599 | 0.4 |
| 104 | 3.95 | 8.0 | 0.343 | 0.2356 | 0.2 |
| 105 | 4.19 | 8.0 | 0.067 | 0.1289 | 0.0 |
| 106 | 4.20 | 8.0 | 0.071 | 0.1235 | 0.0 |
| 107 | 4.22 | 8.0 | 0.066 | 0.1390 | 0.0 |
| 108 | 4.23 | 8.0 | 0.065 | 0.1674 | 0.0 |
| 109 | 4.25 | 8.0 | 0.039 | 0.2034 | 0.0 |
| 110 | 4.26 | 8.0 | 0.040 | 0.1931 | 0.0 |
| 111 | 4.28 | 8.0 | 0.051 | 0.1729 | 0.0 |
| 112 | 4.30 | 8.0 | 0.047 | 0.1597 | 0.0 |
| 113 | 4.41 | 8.0 | 0.740 | 0.3543 | 1.0 |
| 114 | 4.65 | 7.9 | 0.774 | 0.3367 | 1.0 |
| 115 | 4.74 | 7.9 | 0.107 | 0.4576 | 0.0 |
| 116 | 4.82 | 7.9 | 0.103 | 0.4449 | 0.0 |
| 117 | 4.86 | 7.9 | 0.092 | 0.5094 | 0.0 |
| 118 | 4.88 | 7.9 | 0.086 | 0.4073 | 0.0 |
| 119 | 4.91 | 7.9 | 0.173 | 0.5035 | 0.0 |
| 120 | 4.95 | 7.9 | 0.195 | 0.4592 | 0.0 |
| 121 | 5.02 | 7.9 | 0.170 | 0.5212 | 0.0 |
| 122 | 5.06 | 7.9 | 0.109 | 0.5522 | 0.0 |
| 123 | 5.08 | 7.8 | 0.112 | 0.5546 | 0.0 |
| 124 | 5.12 | 7.8 | 0.107 | 0.5616 | 0.0 |
| 125 | 5.16 | 7.8 | 0.159 | 0.5712 | 0.0 |
| 126 | 5.19 | 7.8 | 0.127 | 0.7244 | 0.0 |
| 127 | 5.24 | 7.8 | 0.101 | 0.4620 | 0.0 |
| 128 | 5.26 | 7.8 | 0.094 | 0.4547 | 0.0 |
| 129 | 5.28 | 7.8 | 0.083 | 0.3802 | 0.0 |
| 130 | 5.30 | 7.8 | 0.121 | 0.3695 | 0.0 |
| 131 | 5.34 | 7.8 | 0.109 | 0.3722 | 0.0 |
| 132 | 5.36 | 7.8 | 0.096 | 0.3692 | 0.0 |
| 133 | 5.39 | 7.8 | 0.083 | 0.4127 | 0.0 |
| 134 | 5.45 | 7.8 | 0.134 | 0.7027 | 0.0 |
| 135 | 5.50 | 7.8 | 0.105 | 0.4637 | 0.0 |
| 136 | 5.52 | 7.8 | 0.058 | 0.4920 | 0.0 |
| 137 | 5.59 | 7.8 | 0.293 | 0.6621 | 0.1 |
| 138 | 5.69 | 7.7 | 0.397 | 1.0485 | 0.1 |
| 139 | 5.77 | 7.7 | 0.519 | 1.1174 | 0.1 |
| 140 | 5.87 | 7.7 | 0.526 | 0.9203 | 0.2 |
| 141 | 6.00 | 7.7 | 0.401 | 0.8874 | 0.1 |
| 142 | 6.10 | 7.7 | 0.246 | 1.0976 | 0.0 |
| 143 | 6.16 | 7.6 | 0.364 | 1.1474 | 0.1 |
| 144 | 6.52 | 7.6 | 0.296 | 1.3018 | 0.0 |
| 145 | 6.57 | 7.6 | 0.236 | 1.2448 | 0.0 |
| 146 | 6.60 | 7.6 | 0.175 | 1.1072 | 0.0 |
| 147 | 6.62 | 7.6 | 0.163 | 1.1646 | 0.0 |
| 148 | 6.64 | 7.6 | 0.188 | 1.1973 | 0.0 |
| 149 | 6.67 | 7.5 | 0.112 | 1.1159 | 0.0 |
| 150 | 6.71 | 7.5 | 0.219 | 1.0878 | 0.0 |
| 151 | 6.78 | 7.5 | 0.342 | 1.0643 | 0.1 |
| 152 | 6.83 | 7.5 | 0.289 | 1.0875 | 0.0 |
| 153 | 6.89 | 7.5 | 0.245 | 1.0424 | 0.0 |
| 154 | 6.92 | 7.5 | 0.261 | 1.0790 | 0.0 |
| 155 | 6.97 | 7.5 | 0.316 | 1.0434 | 0.1 |
| 156 | 7.03 | 7.5 | 0.277 | 1.0306 | 0.0 |
| 157 | 7.12 | 7.4 | 0.320 | 1.1824 | 0.0 |
| 158 | 7.18 | 7.4 | 0.325 | 1.1991 | 0.0 |
| 159 | 7.25 | 7.4 | 0.262 | 1.3076 | 0.0 |
| 160 | 7.32 | 7.4 | 0.222 | 1.4140 | 0.0 |
| 161 | 7.43 | 7.4 | 0.499 | 1.2636 | 0.1 |
| 162 | 7.49 | 7.4 | 0.582 | 1.2396 | 0.2 |
| 163 | 7.54 | 7.4 | 0.660 | 1.2119 | 0.2 |
| 164 | 7.69 | 7.3 | 0.559 | 1.2946 | 0.1 |
| 165 | 7.76 | 7.3 | 0.655 | 1.3799 | 0.2 |
| 166 | 7.82 | 7.3 | 0.761 | 1.5107 | 0.2 |
| 167 | 7.90 | 7.3 | 0.782 | 1.5475 | 0.2 |
| 168 | 7.99 | 7.2 | 0.676 | 1.7390 | 0.1 |

The heat capacity comes to 1.35 MJ/(m³ K), and the last column to 0.193 W/(m K). The mean mode moves at 0.22 km/s and has a width of 0.34 THz, against a mean spacing between branches of 8.18/168 = 0.049 THz. Weighted by the particle conductivity, the median speed is 1.34 km/s, the median lifetime 13 ps and the median mean free path 20 nm.

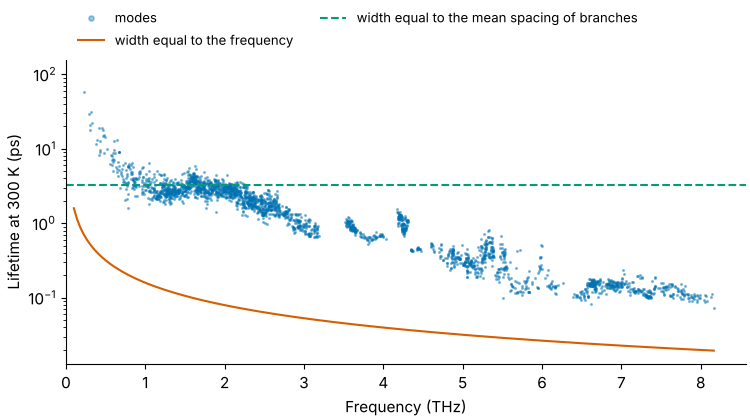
The lifetimes at 300 K of 2,500 modes of F2-1, picked at random from the mesh's distinct wave vectors. Modes below the dashed line overlap their neighbours, as do some above it where branches crowd. Below the solid line a mode would hardly oscillate, and none of those drawn lies there.

#### The conductivity

Conductivities are in W/(m K). x, y and z are the Cartesian axes in which the conventional cell's unit vectors are a = (1.000, 0.000, 0.000), b = (0.000, −1.000, 0.000), c = (0.002, 0.000, −1.000).

| T (K) | xx | yy | zz | yz | xz | xy | Mean as particles | Mean between branches | Mean in total | Width ÷ frequency, capped at 100%, mean by heat capacity |
| --- | --- | --- | --- | --- | --- | --- | --- | --- | --- | --- |
| 50 | 1.685 | 2.005 | 2.099 | 0.000 | 0.071 | 0.000 | 1.878 | 0.052 | 1.929 | 0.6% |
| 100 | 0.680 | 0.796 | 0.907 | 0.000 | 0.031 | 0.000 | 0.687 | 0.108 | 0.795 | 1.8% |
| 150 | 0.461 | 0.539 | 0.644 | 0.000 | 0.023 | 0.000 | 0.415 | 0.133 | 0.548 | 3.1% |
| 200 | 0.371 | 0.434 | 0.530 | 0.000 | 0.020 | 0.000 | 0.299 | 0.146 | 0.445 | 4.4% |
| 300 | 0.292 | 0.341 | 0.424 | 0.000 | 0.016 | 0.000 | 0.193 | 0.159 | 0.352 | 6.8% |
| 400 | 0.258 | 0.300 | 0.372 | 0.000 | 0.015 | 0.000 | 0.143 | 0.166 | 0.310 | 9.2% |
| 500 | 0.240 | 0.277 | 0.340 | 0.000 | 0.013 | 0.000 | 0.114 | 0.172 | 0.286 | 11.6% |
| 600 | 0.230 | 0.264 | 0.320 | 0.000 | 0.012 | 0.000 | 0.095 | 0.176 | 0.271 | 13.9% |
| 750 | 0.222 | 0.252 | 0.299 | 0.000 | 0.011 | 0.000 | 0.076 | 0.182 | 0.258 | 17.4% |
| 900 | 0.219 | 0.246 | 0.285 | 0.000 | 0.010 | 0.000 | 0.063 | 0.187 | 0.250 | 21.0% |

At 300 K the principal values are 0.290, 0.341 and 0.426, and the terms between branches give 45% of the mean. From 300 to 600 K the mean goes as T to the power −0.38, where particles with a classical heat capacity would give −1. The value at 50 K hangs on few modes, and is the least sure.

With the heat capacity C, the mean conductivity gives the diffusivity κ/C, which sets how fast a change of temperature spreads, and the effusivity √(κC), which sets how much heat a surface takes up.

| T (K) | κ (W/(m K)) | C (MJ/(m³ K)) | Diffusivity (mm²/s) | Effusivity (W √s/(m² K)) |
| --- | --- | --- | --- | --- |
| 100 | 0.795 | 1.08 | 0.738 | 920 |
| 300 | 0.352 | 1.35 | 0.262 | 690 |
| 600 | 0.271 | 1.38 | 0.197 | 610 |

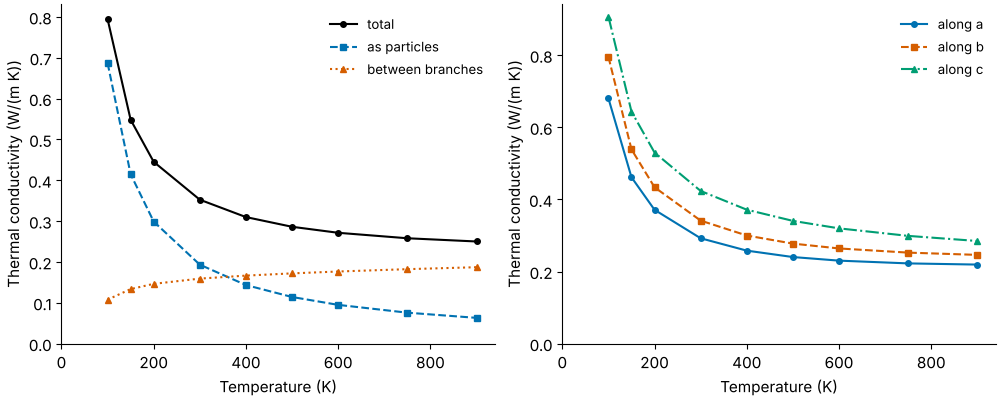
The lattice's thermal conductivity of F2-1, from the first run (on a mesh, with Lorentzian lines), as the mean over directions with its two parts (left), and in total along the conventional cell's axes (right).

#### Which phonons carry it

| Frequency (THz) | Particle conductivity at 300 K (mW/(m K)) |
| --- | --- |
| 0.00 to 0.41 | 52.5 |
| 0.41 to 0.82 | 108.1 |
| 0.82 to 1.23 | 12.4 |
| 1.23 to 1.64 | 3.9 |
| 1.64 to 2.05 | 4.2 |
| 2.05 to 2.46 | 3.3 |
| 2.46 to 2.87 | 1.9 |
| 2.87 to 3.28 | 0.9 |
| 3.28 to 3.69 | 0.3 |
| 3.69 to 4.10 | 0.9 |
| 4.10 to 4.51 | 1.0 |
| 4.51 to 4.92 | 1.1 |
| 4.92 to 5.33 | 0.2 |
| 5.33 to 5.74 | 0.3 |
| 5.74 to 6.15 | 0.4 |
| 6.15 to 6.56 | 0.1 |
| 6.56 to 6.97 | 0.3 |
| 6.97 to 7.38 | 0.2 |
| 7.38 to 7.79 | 0.9 |
| 7.79 to 8.20 | 0.4 |

| Mean free path up to (nm) | Share of the particle conductivity |
| --- | --- |
| 0.060 | 0.3% |
| 0.12 | 1.2% |
| 0.24 | 2.2% |
| 0.48 | 5.5% |
| 0.96 | 10.8% |
| 1.9 | 14.1% |
| 3.9 | 19.4% |
| 7.7 | 27.5% |
| 15 | 44.4% |
| 31 | 73.6% |
| 62 | 92.5% |

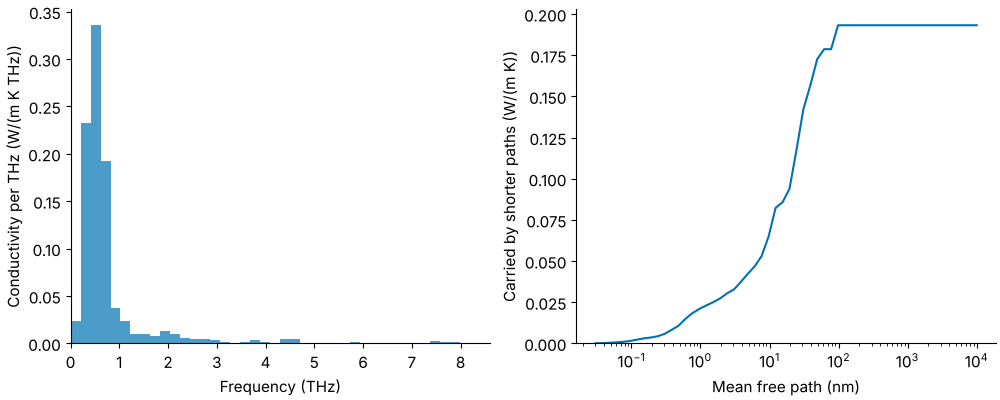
Which phonons of F2-1 carry the particle part of the conductivity at 300 K, by frequency (left) and accumulated over mean free path (right). Half of it comes from under 0.6 THz, and half from paths shorter than 20 nm.

Walls a distance L apart add a rate of about v/L to each mode. This is the mean conductivity with them, taking the terms between branches as unchanged, beside that of an isotopically pure crystal.

| T (K) | Large crystal | L = 10 nm | L = 30 nm | L = 100 nm | L = 1,000 nm | No isotopes |
| --- | --- | --- | --- | --- | --- | --- |
| 100 | 0.795 | 0.266 | 0.375 | 0.528 | 0.740 | 0.796 |
| 300 | 0.352 | 0.244 | 0.283 | 0.319 | 0.348 | 0.352 |
| 600 | 0.271 | 0.231 | 0.249 | 0.262 | 0.270 | 0.271 |

#### Convergence

At 300 K, as means over directions in W/(m K):

| Run | Wave vectors | Range of the constants (Å) | As particles | Between branches | Total |
| --- | --- | --- | --- | --- | --- |
| Main | 108 | 6.65 | 0.193 | 0.159 | 0.352 |
| Coarser mesh | 32 | 6.65 | 0.102 | 0.191 | 0.292 |
| Coarser mesh and shorter range | 32 | 5.46 | 0.097 | 0.190 | 0.287 |

The runs' differences give an error bar on the mean at 300 K. Where the finer mesh gives more, what a mesh misses is taken to go as its spacing.

| Source | Arithmetic | Change (W/(m K)) |
| --- | --- | --- |
| Mesh, carried on to an endless one | (0.352 − 0.292)/(∛(108/32) − 1) | 0.120 |
| Range of the constants | 0.287 − 0.292 | −0.005 |

The root of the sum of their squares is 0.120 W/(m K).

A finite mesh misses the longest sound waves, and relaxation times treat collisions that keep the crystal momentum as if they resisted the flow. Both tend to make the value too low, and leaving out four-phonon scattering and defects makes it too high.

### The polymorph's values

At 300 K the mean is 0.35 ± 0.12 W/(m K). That bar is the mean's alone, and covers the mesh and the range of the third-order constants, but those constants weren't tested against DFT for F2-1. It doesn't cover the harmonic supercell's size, four-phonon scattering, the shift of frequencies with temperature or defects, which may matter more.

At 300 K F2-1 conducts 0.292, 0.341 and 0.423 W/(m K) along its conventional axes a, b and c. Half of its particle part comes from mean free paths under 20 nm, and grains of 30 nm would bring the mean down to 0.283 W/(m K).

In F2-1 a coarser mesh changes the value at 300 K by −17%, so it isn't converged to better than that. In F2-1 50% of the rms force at 600 K isn't harmonic, so its values at that temperature and above are rough. For Li in F2-1 57% of the rms force isn't harmonic at 300 K, so that element's motion is rough from there. No separate long-range electric term is added to the phonons, so the splitting of longitudinal from transverse optical modes is missing at Γ and rough near it. The values are for a perfect crystal, and assume that the phase survives at each temperature.



## Inelastic neutron scattering of polymorph F2-1

The phonons here are calculated in the learned interatomic potential that was used for the structure search.

A neutron that creates a phonon loses that phonon's energy, so the scattering at each momentum transfer Q maps the spectrum. For one mode of angular frequency ω and eigenvector e, the strength is |Σ b·exp(−Q·U·Q/2)·(Q·e)/√m|²·(n + 1)·ħ/(2ω). Σ runs over the primitive cell's N atoms, b is the natural element's coherent scattering length in pymatgen's table, U the atom's mean square displacement, m its mass and n the mode's occupation. The dynamical matrix is taken at Q with the atoms' positions in its phases, so e already holds the phase factor through which the atoms interfere. S(Q, E) is the sum of the strengths in an energy bin, averaged over the directions of Q, and divided by N and by the bin's width. Modes under 0.1 THz are left out.

### Polymorph F2-1

The phonons are the learned potential's, from a supercell of 1456 atoms. In each of 40 shells of Q, 0.25 1/Å thick, 100 vectors were drawn at random. The table gives S(Q, E) in thousandths of fm² per meV and atom, averaged over ranges of Q in 1/Å. Empty rows are skipped. Below the optical modes the scattering comes from few of the vectors, and is the least sure. Warming fills the low modes, but its thermal factor also weakens every one-phonon line, so the warm spectrum can lie under the cold one at high energies.

| Energy (meV) | 20 K, Q 0 to 2 | 20 K, Q 2 to 4 | 20 K, Q 4 to 6 | 20 K, Q 6 to 8 | 20 K, Q 8 to 10 | 300 K, Q 2 to 10 |
| --- | --- | --- | --- | --- | --- | --- |
| 0.0 to 0.9 | 0.2 | 9.3 | 12.9 | 63.1 | 93.1 | 219.6 |
| 0.9 to 1.8 | 1.4 | 28.7 | 49.3 | 97.9 | 204.8 | 387.2 |
| 1.8 to 2.6 | 3.3 | 38.3 | 111.4 | 153.6 | 251.4 | 486.3 |
| 2.6 to 3.5 | 5.4 | 61.7 | 139.3 | 296.5 | 398.9 | 633.6 |
| 3.5 to 4.4 | 6.3 | 59.9 | 143.8 | 273.7 | 395.5 | 527.3 |
| 4.4 to 5.3 | 7.6 | 64.9 | 153.0 | 278.0 | 416.6 | 487.2 |
| 5.3 to 6.2 | 7.5 | 59.0 | 150.7 | 270.0 | 399.5 | 415.5 |
| 6.2 to 7.0 | 6.8 | 58.7 | 154.0 | 278.9 | 420.8 | 382.4 |
| 7.0 to 7.9 | 5.5 | 49.9 | 116.7 | 213.2 | 327.1 | 273.1 |
| 7.9 to 8.8 | 5.1 | 52.5 | 127.8 | 223.5 | 344.0 | 266.1 |
| 8.8 to 9.7 | 4.6 | 42.7 | 110.5 | 188.8 | 292.6 | 209.9 |
| 9.7 to 10.6 | 4.0 | 39.2 | 102.1 | 175.3 | 262.8 | 178.8 |
| 10.6 to 11.4 | 2.2 | 23.1 | 59.9 | 102.7 | 162.3 | 100.6 |
| 11.4 to 12.3 | 1.9 | 14.8 | 37.3 | 70.5 | 108.1 | 62.7 |
| 12.3 to 13.2 | 1.4 | 11.6 | 29.6 | 57.0 | 81.9 | 46.3 |
| 14.1 to 15.0 | 0.9 | 9.8 | 25.9 | 46.9 | 69.6 | 35.1 |
| 15.0 to 15.8 | 0.8 | 6.3 | 17.4 | 32.8 | 48.4 | 23.6 |
| 15.8 to 16.7 | 0.5 | 3.3 | 9.1 | 14.1 | 23.0 | 11.5 |
| 16.7 to 17.6 | 1.4 | 9.4 | 23.0 | 41.1 | 67.1 | 30.8 |
| 17.6 to 18.5 | 1.3 | 9.0 | 24.5 | 42.0 | 66.1 | 29.1 |
| 18.5 to 19.4 | 0.4 | 2.3 | 6.8 | 11.9 | 20.2 | 7.0 |
| 19.4 to 20.2 | 2.5 | 12.6 | 32.4 | 60.0 | 82.6 | 31.3 |
| 20.2 to 21.1 | 2.8 | 13.4 | 35.0 | 63.3 | 88.0 | 32.7 |
| 21.1 to 22.0 | 3.1 | 14.5 | 37.8 | 66.3 | 94.9 | 36.9 |
| 22.0 to 22.9 | 2.7 | 11.8 | 29.7 | 54.2 | 83.2 | 31.3 |
| 22.9 to 23.8 | 1.3 | 6.2 | 16.6 | 28.2 | 39.7 | 14.5 |
| 23.8 to 24.6 | 0.6 | 4.0 | 9.6 | 15.3 | 24.3 | 8.1 |
| 24.6 to 25.5 | 1.4 | 7.7 | 19.8 | 36.2 | 47.6 | 16.9 |
| 25.5 to 26.4 | 0.2 | 0.8 | 2.1 | 4.0 | 5.2 | 1.8 |
| 26.4 to 27.3 | 1.0 | 5.2 | 14.5 | 23.8 | 30.8 | 10.7 |
| 27.3 to 28.2 | 2.7 | 13.6 | 34.3 | 58.1 | 85.0 | 28.2 |
| 28.2 to 29.0 | 1.9 | 10.3 | 25.4 | 43.6 | 58.3 | 19.6 |
| 29.0 to 29.9 | 1.1 | 6.3 | 16.1 | 26.8 | 33.2 | 11.6 |
| 29.9 to 30.8 | 1.2 | 6.9 | 17.0 | 28.0 | 35.2 | 12.0 |
| 30.8 to 31.7 | 0.8 | 4.2 | 10.3 | 17.2 | 22.4 | 7.5 |
| 31.7 to 32.6 | 1.1 | 5.5 | 13.5 | 21.6 | 27.8 | 9.4 |
| 32.6 to 33.4 | 0.6 | 3.9 | 9.2 | 13.9 | 19.4 | 6.2 |
| 33.4 to 34.3 | 0.1 | 0.4 | 1.0 | 2.0 | 2.1 | 0.7 |

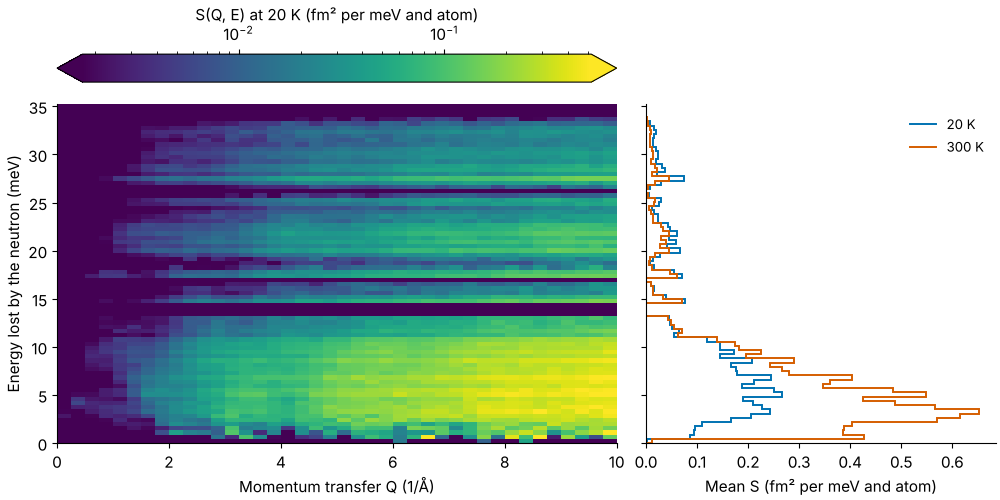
The coherent one-phonon scattering by a powder of F2-1 at 20 K (left, on a logarithmic scale), and its mean over Q from 2 to 10 1/Å at two temperatures (right). The speckle comes from sampling 100 vectors in each shell of Q.

These are the peaks of the mean spectrum at 20 K. A peak is a bin, 0.44 meV wide, that stands over three combined standard errors above the dip between it and any higher one. The search starts after the first bin that lies wholly above 0.1 THz, and at most the ten highest are listed.

| Energy (meV) | THz | S (fm² per meV and atom) | Standard error of S over ten batches of directions |
| --- | --- | --- | --- |
| 3.3 | 0.80 | 0.2428 | ±0.0077 |
| 5.1 | 1.22 | 0.2658 | ±0.0027 |
| 6.8 | 1.65 | 0.2457 | ±0.0030 |
| 8.6 | 2.07 | 0.2076 | ±0.0033 |
| 9.5 | 2.29 | 0.1725 | ±0.0021 |
| 11.7 | 2.82 | 0.0642 | ±0.0014 |
| 14.7 | 3.56 | 0.0761 | ±0.0010 |
| 17.4 | 4.20 | 0.0702 | ±0.0010 |
| 20.0 | 4.84 | 0.0667 | ±0.0013 |
| 27.5 | 6.65 | 0.0743 | ±0.0010 |

### Limits

As a test, six supercells were drawn from the harmonic phonons' own distribution of displacements, with zero-point motion. This is the rms force that the harmonic constants miss in them, as a share of the whole, at the first of 100, 300 and 600 K where it passes 40%. The test's supercell is smaller than the phonons', and has harmonic constants of its own. A large share need not shift an element's mean frequency much.

| T (K) | All atoms of F2-1 | Li | Ga | Pd | I |
| --- | --- | --- | --- | --- | --- |
| 300 | 36% | 57% | 31% | 31% | 35% |
| 600 | 50% | 67% | 45% | 50% | 48% |

The bars cover the sampling alone. Incoherent scattering, absorption, scattering by several phonons and the modes' widths are left out, as is which Q and E an instrument can reach. In F2-1 50% of the rms force at 600 K isn't harmonic, so its values at that temperature and above are rough. For Li in F2-1 57% of the rms force isn't harmonic at 300 K, so that element's motion is rough from there. No separate long-range electric term is added to the phonons, so the splitting of longitudinal from transverse optical modes is missing at Γ and rough near it.

## Powder patterns and thermal motion of polymorph F2-1

DFT here is VASP in r²SCAN+rVV10.

The phonons here are calculated in the learned interatomic potential that was used for the structure search.

A powder pattern is how a laboratory would recognise the phase. The lines' places follow from the cell by Bragg's law, λ = 2d sin θ, and their strengths from the structure factor F = Σ f·exp(−2π² g·U·g)·exp(2πi g·r), summed over the atoms. Here g is the reciprocal vector of length 1/d, r an atom's place, U its tensor of mean square displacements, and f its scattering strength. For X-rays f starts at the atomic number and falls with sin θ/λ, and for neutrons it's a fixed length, which doesn't grow with the atomic number. Both come from standard tables for neutral, natural atoms. The wavelength is set to λ = 1.5406 Å (copper Kα₁) throughout.

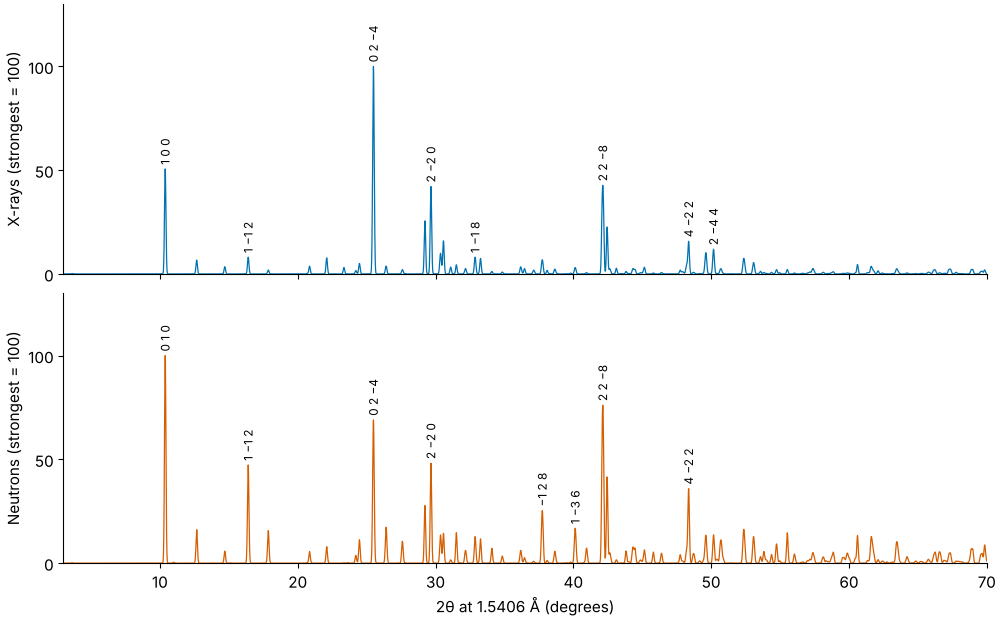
The calculated powder pattern of F2-1, for X-rays (top) and neutrons (bottom). Lines are given a full width of 0.12°, and some strong peaks are labelled, in the conventional cell of F2-1, by the reflection that adds the most at their top.

### Polymorph F2-1

DFT's static cell, in P1, has a = 8.445, b = 8.445 and c = 24.172 Å, with α = 90.0°, β = 89.8° and γ = 90.0°. The thermal strain comes from the learned potential's phonons in twelve strained cells. To first order it is the elastic compliance times Σ E·γ/V, where E is a mode's energy with its zero-point part, γ its Grüneisen tensor and V the volume. At 300 K that gives 0.77%, 0.79% and 1.04% along a, b and c. The cell then has a = 8.510, b = 8.512 and c = 24.422 Å, with α = 90.0°, β = 89.9° and γ = 90.0°, which is 2.6% larger in volume. The fractional coordinates are left as DFT's.

#### Thermal motion

An atom of mass m has U = Σ E·e·e*/(m·ω²), averaged over the mesh's wave vectors and summed over the branches, where E is a mode's energy with its zero-point part and e the atom's part of its eigenvector. These come from the learned potential's harmonic phonons, on a mesh of 10×10×4. A finite mesh misses a little of the longest waves' motion. At 300 K the distinct sites have the following, in Å², with B = 8π²U for the mean.

| Element and Wyckoff letter | x | y | z | Least U | Middle | Greatest | Mean U | B |
| --- | --- | --- | --- | --- | --- | --- | --- | --- |
| Li a | 0.5037 | 0.2215 | 0.7517 | 0.0333 | 0.0361 | 0.0483 | 0.0393 | 3.10 |
| Li a | 0.7730 | 0.4929 | 0.6270 | 0.0330 | 0.0358 | 0.0452 | 0.0380 | 3.00 |
| Li a | 0.2358 | 0.5023 | 0.8743 | 0.0340 | 0.0372 | 0.0478 | 0.0397 | 3.13 |
| Li a | 0.0062 | 0.2786 | 0.0014 | 0.0281 | 0.0305 | 0.0665 | 0.0417 | 3.30 |
| Li a | 0.5067 | 0.2217 | 0.2523 | 0.0333 | 0.0361 | 0.0483 | 0.0393 | 3.10 |
| Li a | 0.7759 | 0.5032 | 0.1286 | 0.0340 | 0.0372 | 0.0478 | 0.0397 | 3.13 |
| Li a | 0.2350 | 0.4935 | 0.3773 | 0.0330 | 0.0358 | 0.0452 | 0.0380 | 3.00 |
| Li a | 0.5047 | 0.7654 | 0.5027 | 0.0333 | 0.0354 | 0.0473 | 0.0387 | 3.05 |
| Ga a | 0.2719 | 0.9893 | 0.8749 | 0.0142 | 0.0187 | 0.0372 | 0.0233 | 1.84 |
| Ga a | 0.7351 | 0.9933 | 0.6260 | 0.0138 | 0.0179 | 0.0347 | 0.0221 | 1.75 |
| Ga a | 0.0054 | 0.7332 | 0.0018 | 0.0144 | 0.0220 | 0.0379 | 0.0248 | 1.96 |
| Ga a | 0.0058 | 0.2608 | 0.7473 | 0.0144 | 0.0189 | 0.0270 | 0.0201 | 1.59 |
| Ga a | 0.2735 | 0.9926 | 0.3779 | 0.0138 | 0.0179 | 0.0348 | 0.0221 | 1.75 |
| Ga a | 0.7378 | 0.9899 | 0.1285 | 0.0142 | 0.0187 | 0.0371 | 0.0233 | 1.84 |
| Ga a | 0.0045 | 0.7251 | 0.5021 | 0.0138 | 0.0181 | 0.0321 | 0.0213 | 1.68 |
| Ga a | 0.0035 | 0.2604 | 0.2563 | 0.0144 | 0.0190 | 0.0269 | 0.0201 | 1.59 |
| Pd a | 0.9697 | 0.9593 | 0.5639 | 0.0164 | 0.0176 | 0.0190 | 0.0177 | 1.40 |
| Pd a | 0.9693 | 0.0244 | 0.6875 | 0.0162 | 0.0169 | 0.0190 | 0.0174 | 1.37 |
| Pd a | 0.0375 | 0.9632 | 0.9374 | 0.0166 | 0.0186 | 0.0208 | 0.0187 | 1.48 |
| Pd a | 0.0356 | 0.0320 | 0.8132 | 0.0159 | 0.0172 | 0.0206 | 0.0179 | 1.41 |
| Pd a | 0.9727 | 0.9633 | 0.0661 | 0.0166 | 0.0187 | 0.0208 | 0.0187 | 1.48 |
| Pd a | 0.9737 | 0.0317 | 0.1903 | 0.0159 | 0.0172 | 0.0206 | 0.0179 | 1.41 |
| Pd a | 0.0386 | 0.9586 | 0.4400 | 0.0164 | 0.0176 | 0.0190 | 0.0177 | 1.40 |
| Pd a | 0.0397 | 0.0239 | 0.3162 | 0.0162 | 0.0170 | 0.0190 | 0.0174 | 1.37 |
| I a | 0.2440 | 0.4601 | 0.7510 | 0.0165 | 0.0202 | 0.0248 | 0.0205 | 1.62 |
| I a | 0.7646 | 0.5271 | 0.5030 | 0.0162 | 0.0196 | 0.0244 | 0.0201 | 1.59 |
| I a | 0.4684 | 0.7544 | 0.8750 | 0.0165 | 0.0218 | 0.0324 | 0.0236 | 1.86 |
| I a | 0.5371 | 0.2333 | 0.6271 | 0.0163 | 0.0200 | 0.0244 | 0.0202 | 1.60 |
| I a | 0.2706 | 0.9570 | 0.7435 | 0.0143 | 0.0185 | 0.0233 | 0.0187 | 1.48 |
| I a | 0.0427 | 0.2643 | 0.6193 | 0.0136 | 0.0181 | 0.0234 | 0.0184 | 1.45 |
| I a | 0.7412 | 0.0415 | 0.9960 | 0.0157 | 0.0203 | 0.0275 | 0.0212 | 1.67 |
| I a | 0.9625 | 0.7284 | 0.8688 | 0.0137 | 0.0193 | 0.0247 | 0.0192 | 1.52 |
| I a | 0.5369 | 0.7539 | 0.6259 | 0.0162 | 0.0199 | 0.0247 | 0.0203 | 1.60 |
| I a | 0.4666 | 0.2335 | 0.8750 | 0.0170 | 0.0208 | 0.0255 | 0.0211 | 1.67 |
| I a | 0.7652 | 0.4591 | 0.7496 | 0.0164 | 0.0198 | 0.0242 | 0.0201 | 1.59 |
| I a | 0.2426 | 0.5329 | 0.9991 | 0.0191 | 0.0214 | 0.0286 | 0.0230 | 1.82 |
| I a | 0.7329 | 0.9559 | 0.7577 | 0.0140 | 0.0188 | 0.0233 | 0.0187 | 1.47 |
| I a | 0.9617 | 0.2725 | 0.8809 | 0.0142 | 0.0169 | 0.0247 | 0.0186 | 1.47 |
| I a | 0.0425 | 0.7223 | 0.6328 | 0.0134 | 0.0180 | 0.0230 | 0.0181 | 1.43 |
| I a | 0.2745 | 0.0326 | 0.5089 | 0.0138 | 0.0183 | 0.0230 | 0.0184 | 1.45 |
| I a | 0.2438 | 0.4589 | 0.2542 | 0.0164 | 0.0198 | 0.0242 | 0.0201 | 1.59 |
| I a | 0.7684 | 0.5330 | 0.0043 | 0.0192 | 0.0214 | 0.0286 | 0.0230 | 1.82 |
| I a | 0.4722 | 0.7536 | 0.3782 | 0.0162 | 0.0199 | 0.0247 | 0.0203 | 1.60 |
| I a | 0.5436 | 0.2342 | 0.1285 | 0.0170 | 0.0208 | 0.0255 | 0.0211 | 1.67 |
| I a | 0.2767 | 0.9559 | 0.2461 | 0.0140 | 0.0188 | 0.0233 | 0.0187 | 1.47 |
| I a | 0.0487 | 0.2722 | 0.1227 | 0.0142 | 0.0169 | 0.0246 | 0.0186 | 1.47 |
| I a | 0.7335 | 0.0328 | 0.4951 | 0.0138 | 0.0183 | 0.0230 | 0.0184 | 1.45 |
| I a | 0.9661 | 0.7218 | 0.3711 | 0.0134 | 0.0180 | 0.0230 | 0.0182 | 1.43 |
| I a | 0.5419 | 0.7548 | 0.1283 | 0.0165 | 0.0218 | 0.0324 | 0.0236 | 1.86 |
| I a | 0.4710 | 0.2329 | 0.3768 | 0.0163 | 0.0199 | 0.0244 | 0.0202 | 1.60 |
| I a | 0.7653 | 0.4601 | 0.2527 | 0.0164 | 0.0202 | 0.0248 | 0.0205 | 1.62 |
| I a | 0.2447 | 0.5273 | 0.5012 | 0.0162 | 0.0196 | 0.0244 | 0.0201 | 1.58 |
| I a | 0.7391 | 0.9566 | 0.2601 | 0.0143 | 0.0185 | 0.0234 | 0.0187 | 1.48 |
| I a | 0.9660 | 0.2636 | 0.3845 | 0.0136 | 0.0181 | 0.0234 | 0.0184 | 1.45 |
| I a | 0.0482 | 0.7285 | 0.1347 | 0.0137 | 0.0193 | 0.0247 | 0.0192 | 1.52 |
| I a | 0.2691 | 0.0409 | 0.0076 | 0.0157 | 0.0203 | 0.0275 | 0.0212 | 1.67 |

| T (K) | Mean U of Li | Mean U of Ga | Mean U of Pd | Mean U of I |
| --- | --- | --- | --- | --- |
| 0 | 0.0125 | 0.0025 | 0.0019 | 0.0021 |
| 100 | 0.0175 | 0.0079 | 0.0063 | 0.0069 |
| 200 | 0.0277 | 0.0149 | 0.0121 | 0.0134 |
| 300 | 0.0393 | 0.0222 | 0.0179 | 0.0200 |
| 400 | 0.0513 | 0.0294 | 0.0238 | 0.0266 |
| 600 | 0.0757 | 0.0440 | 0.0357 | 0.0399 |
| 900 | 0.1128 | 0.0660 | 0.0534 | 0.0597 |

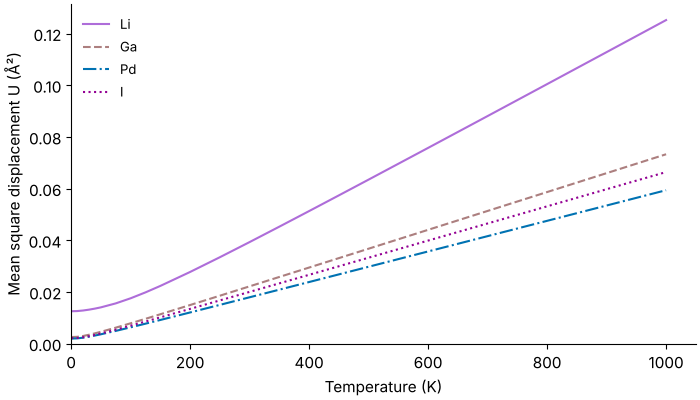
The harmonic mean square displacement along one direction in F2-1, averaged over directions and over each element's atoms. What remains at 0 K is zero-point motion.

#### The strongest X-ray line, worked through

For 2 0 −4, d = 3.4867 Å, so 2θ = 25.53° and sin θ/λ = 0.1434 per Å. Each element's sum is over its atoms in the calculated cell of 56, and holds their phases and thermal factors.

| Element | f (electrons) | Sum, real part | Imaginary part |
| --- | --- | --- | --- |
| Li | 1.93 | 7.401 | 0.117 |
| Ga | 27.02 | 7.600 | 0.094 |
| Pd | 40.75 | −0.102 | −0.001 |
| I | 46.16 | −28.839 | −0.364 |

Adding f times each sum gives |F| = 1115.8 electrons. The line's strength is |F|² times the number of equivalent reflections, 2, times the Lorentz and polarisation factor (1 + cos²2θ)/(sin²θ·cos θ) = 38.1. Neutrons have the same form without the factor 1 + cos²2θ.

#### Lines

From 2θ = 3.1° to 70°, 400 distinct reflections reach 1% of the strongest for X-rays or for neutrons. These are the 150 strongest. Reflections that overlap are listed apart.

| h k l | d (Å) | 2θ (°) | Equivalents | X-ray F (electrons) | X-ray strength (strongest = 100) | Neutron F (fm) | Neutron strength (strongest = 100) |
| --- | --- | --- | --- | --- | --- | --- | --- |
| 0 1 0 | 8.5115 | 10.38 | 2 | 416.0 | 88.0 | 76.1 | 100.0 |
| 1 0 0 | 8.5101 | 10.39 | 2 | 430.3 | 94.1 | 72.3 | 90.3 |
| 1 0 2 | 6.9903 | 12.65 | 2 | 145.6 | 7.2 | 20.5 | 4.9 |
| 0 1 2 | 6.9831 | 12.67 | 2 | 131.2 | 5.9 | 27.5 | 8.8 |
| 0 1 −2 | 6.9821 | 12.67 | 2 | 131.3 | 5.9 | 27.5 | 8.8 |
| 1 0 −2 | 6.9735 | 12.68 | 2 | 130.0 | 5.7 | 27.4 | 8.7 |
| 1 1 0 | 6.0196 | 14.70 | 2 | 158.6 | 6.3 | 25.3 | 5.6 |
| 1 −1 0 | 6.0166 | 14.71 | 2 | 158.2 | 6.3 | 25.1 | 5.5 |
| 1 1 2 | 5.4033 | 16.39 | 2 | 195.3 | 7.7 | 58.1 | 23.6 |
| 1 −1 2 | 5.4007 | 16.40 | 2 | 194.9 | 7.6 | 57.9 | 23.5 |
| 1 1 −2 | 5.3951 | 16.42 | 2 | 190.6 | 7.3 | 57.1 | 22.8 |
| −1 1 2 | 5.3934 | 16.42 | 2 | 191.0 | 7.3 | 57.2 | 22.8 |
| 1 0 4 | 4.9669 | 17.84 | 2 | 112.8 | 2.1 | 35.5 | 7.5 |
| 0 1 4 | 4.9615 | 17.86 | 2 | 100.1 | 1.7 | 37.7 | 8.4 |
| 0 1 −4 | 4.9608 | 17.87 | 2 | 100.7 | 1.7 | 37.7 | 8.4 |
| 1 0 −4 | 4.9548 | 17.89 | 2 | 99.3 | 1.7 | 34.0 | 6.8 |
| 0 2 0 | 4.2558 | 20.86 | 2 | 235.9 | 6.8 | 34.8 | 5.3 |
| 2 0 0 | 4.2551 | 20.86 | 2 | 233.0 | 6.7 | 34.8 | 5.3 |
| 2 0 2 | 4.0213 | 22.09 | 2 | 264.3 | 7.6 | 32.3 | 4.1 |
| 0 2 2 | 4.0189 | 22.10 | 2 | 254.6 | 7.0 | 31.4 | 3.8 |
| 0 2 −2 | 4.0185 | 22.10 | 2 | 254.5 | 7.0 | 31.4 | 3.8 |
| 2 0 −2 | 4.0149 | 22.12 | 2 | 254.7 | 7.0 | 31.3 | 3.8 |
| 2 0 4 | 3.4951 | 25.46 | 2 | 1105.7 | 98.7 | 110.2 | 36.1 |
| 0 2 4 | 3.4916 | 25.49 | 2 | 1100.3 | 97.5 | 109.2 | 35.4 |
| 0 2 −4 | 3.4911 | 25.49 | 2 | 1100.5 | 97.5 | 109.3 | 35.4 |
| 2 0 −4 | 3.4867 | 25.53 | 2 | 1115.8 | 100.0 | 111.6 | 36.8 |
| 1 1 6 | 3.3749 | 26.39 | 2 | 224.5 | 3.8 | 57.0 | 9.0 |
| 1 −1 6 | 3.3740 | 26.39 | 2 | 224.5 | 3.8 | 57.2 | 9.1 |
| 1 1 −6 | 3.3688 | 26.44 | 2 | 224.0 | 3.7 | 57.4 | 9.1 |
| −1 1 6 | 3.3687 | 26.44 | 2 | 223.5 | 3.7 | 57.5 | 9.2 |
| 0 0 8 | 3.0528 | 29.23 | 2 | 1235.9 | 92.0 | 152.0 | 52.9 |
| 2 2 0 | 3.0098 | 29.66 | 2 | 1143.9 | 76.4 | 144.0 | 46.2 |
| 2 −2 0 | 3.0083 | 29.67 | 2 | 1146.1 | 76.6 | 144.2 | 46.2 |
| 2 0 6 | 2.9451 | 30.32 | 2 | 438.9 | 10.7 | 60.2 | 7.7 |
| 0 2 6 | 2.9418 | 30.36 | 2 | 430.1 | 10.3 | 59.2 | 7.5 |
| 0 2 −6 | 2.9413 | 30.36 | 2 | 429.9 | 10.3 | 59.2 | 7.5 |
| 2 0 −6 | 2.9375 | 30.40 | 2 | 421.0 | 9.8 | 58.0 | 7.1 |
| 2 2 2 | 2.9236 | 30.55 | 2 | 529.1 | 15.3 | 58.9 | 7.3 |
| 2 −2 2 | 2.9221 | 30.57 | 2 | 526.1 | 15.2 | 58.5 | 7.2 |
| 2 2 −2 | 2.9210 | 30.58 | 2 | 519.9 | 14.8 | 58.1 | 7.1 |
| −2 2 2 | 2.9198 | 30.59 | 2 | 517.2 | 14.6 | 57.7 | 7.0 |
| 1 0 −8 | 2.8711 | 31.13 | 2 | 253.8 | 3.4 | 23.1 | 1.1 |
| 0 3 0 | 2.8372 | 31.51 | 2 | 404.0 | 8.4 | 85.9 | 14.7 |
| 3 0 0 | 2.8367 | 31.51 | 2 | 383.7 | 7.5 | 82.0 | 13.3 |
| 1 1 8 | 2.7248 | 32.84 | 2 | 418.7 | 8.2 | 60.3 | 6.7 |
| 1 −1 8 | 2.7242 | 32.85 | 2 | 419.5 | 8.2 | 60.7 | 6.8 |
| 1 1 −8 | 2.7205 | 32.90 | 2 | 417.8 | 8.2 | 61.8 | 7.0 |
| −1 1 8 | 2.7205 | 32.90 | 2 | 417.0 | 8.1 | 61.6 | 7.0 |
| 1 3 0 | 2.6919 | 33.26 | 2 | 392.2 | 7.0 | 55.8 | 5.6 |
| 3 1 0 | 2.6916 | 33.26 | 2 | 377.2 | 6.5 | 55.9 | 5.6 |
| 1 −3 0 | 2.6911 | 33.27 | 2 | 390.5 | 7.0 | 55.4 | 5.5 |
| 3 −1 0 | 2.6908 | 33.27 | 2 | 377.9 | 6.5 | 55.9 | 5.6 |
| 2 0 8 | 2.4834 | 36.14 | 2 | 321.9 | 3.9 | 49.0 | 3.7 |
| 0 2 8 | 2.4807 | 36.18 | 2 | 310.9 | 3.7 | 47.7 | 3.5 |
| 0 2 −8 | 2.4804 | 36.19 | 2 | 310.4 | 3.7 | 47.6 | 3.5 |
| 2 0 −8 | 2.4774 | 36.23 | 2 | 302.4 | 3.5 | 46.2 | 3.3 |
| 2 1 8 | 2.3843 | 37.70 | 2 | 339.5 | 4.0 | 74.6 | 7.9 |
| 2 −1 8 | 2.3838 | 37.71 | 2 | 339.6 | 4.0 | 74.8 | 8.0 |
| 1 2 8 | 2.3831 | 37.72 | 2 | 318.6 | 3.5 | 69.5 | 6.9 |
| 1 −2 8 | 2.3824 | 37.73 | 2 | 318.7 | 3.5 | 69.5 | 6.9 |
| 1 2 −8 | 2.3801 | 37.77 | 2 | 342.8 | 4.1 | 72.9 | 7.6 |
| −1 2 8 | 2.3801 | 37.77 | 2 | 344.5 | 4.1 | 73.2 | 7.6 |
| 2 1 −8 | 2.3788 | 37.79 | 2 | 331.3 | 3.8 | 74.4 | 7.9 |
| −2 1 8 | 2.3786 | 37.79 | 2 | 331.6 | 3.8 | 74.6 | 7.9 |
| 0 3 6 | 2.3277 | 38.65 | 2 | 282.2 | 2.6 | 51.2 | 3.6 |
| 0 3 −6 | 2.3274 | 38.66 | 2 | 282.2 | 2.6 | 51.1 | 3.6 |
| 3 0 −6 | 2.3245 | 38.71 | 2 | 281.1 | 2.6 | 50.7 | 3.5 |
| 3 1 6 | 2.2477 | 40.08 | 2 | 238.1 | 1.7 | 62.5 | 5.0 |
| 3 −1 6 | 2.2471 | 40.09 | 2 | 238.3 | 1.7 | 62.1 | 4.9 |
| 1 3 6 | 2.2463 | 40.11 | 2 | 243.1 | 1.8 | 63.7 | 5.2 |
| 1 −3 6 | 2.2455 | 40.12 | 2 | 242.1 | 1.8 | 63.5 | 5.1 |
| 1 3 −6 | 2.2443 | 40.15 | 2 | 235.5 | 1.7 | 61.8 | 4.9 |
| −1 3 6 | 2.2442 | 40.15 | 2 | 235.9 | 1.7 | 61.7 | 4.9 |
| 3 1 −6 | 2.2426 | 40.18 | 2 | 241.5 | 1.8 | 62.4 | 5.0 |
| −3 1 6 | 2.2422 | 40.19 | 2 | 242.3 | 1.8 | 62.6 | 5.0 |
| 2 2 8 | 2.1453 | 42.08 | 2 | 1383.5 | 52.0 | 204.9 | 49.2 |
| 2 −2 8 | 2.1446 | 42.10 | 2 | 1383.7 | 52.0 | 204.8 | 49.1 |
| 2 2 −8 | 2.1412 | 42.17 | 2 | 1397.1 | 52.8 | 206.5 | 49.8 |
| −2 2 8 | 2.1409 | 42.18 | 2 | 1399.1 | 52.9 | 206.7 | 49.9 |
| 0 4 0 | 2.1279 | 42.45 | 2 | 1233.2 | 40.5 | 185.0 | 39.5 |
| 4 0 0 | 2.1275 | 42.45 | 2 | 1239.1 | 40.9 | 185.0 | 39.5 |
| 3 3 0 | 2.0065 | 45.15 | 2 | 471.5 | 5.2 | 73.3 | 5.6 |
| 3 −3 0 | 2.0055 | 45.17 | 2 | 471.8 | 5.2 | 73.5 | 5.6 |
| 4 0 6 | 1.8875 | 48.17 | 2 | 499.9 | 5.0 | 63.3 | 3.7 |
| 0 4 6 | 1.8859 | 48.22 | 2 | 499.6 | 5.0 | 63.2 | 3.7 |
| 0 4 −6 | 1.8856 | 48.22 | 2 | 499.0 | 5.0 | 63.1 | 3.7 |
| 4 0 −6 | 1.8835 | 48.28 | 2 | 484.6 | 4.7 | 60.9 | 3.4 |
| 4 2 2 | 1.8813 | 48.34 | 2 | 608.3 | 7.4 | 98.2 | 8.9 |
| 2 4 2 | 1.8812 | 48.34 | 2 | 603.7 | 7.2 | 97.7 | 8.8 |
| 4 −2 2 | 1.8806 | 48.36 | 2 | 608.1 | 7.3 | 98.4 | 8.9 |
| 2 4 −2 | 1.8805 | 48.36 | 2 | 605.4 | 7.3 | 98.2 | 8.9 |
| 2 −4 2 | 1.8804 | 48.37 | 2 | 602.6 | 7.2 | 97.7 | 8.8 |
| 4 2 −2 | 1.8800 | 48.38 | 2 | 612.5 | 7.4 | 99.3 | 9.1 |
| −2 4 2 | 1.8798 | 48.38 | 2 | 603.3 | 7.2 | 98.0 | 8.8 |
| −4 2 2 | 1.8793 | 48.40 | 2 | 611.8 | 7.4 | 99.3 | 9.1 |
| 2 0 12 | 1.8378 | 49.56 | 2 | 770.2 | 11.1 | 91.7 | 7.4 |
| 0 2 12 | 1.8361 | 49.61 | 2 | 794.5 | 11.8 | 95.8 | 8.1 |
| 0 2 −12 | 1.8359 | 49.62 | 2 | 793.9 | 11.8 | 95.7 | 8.1 |
| 2 0 −12 | 1.8341 | 49.67 | 2 | 788.7 | 11.6 | 94.6 | 7.9 |
| 4 2 4 | 1.8183 | 50.13 | 2 | 577.7 | 6.1 | 64.8 | 3.6 |
| 2 4 4 | 1.8179 | 50.14 | 2 | 581.9 | 6.2 | 66.1 | 3.8 |
| 4 −2 4 | 1.8176 | 50.15 | 2 | 581.8 | 6.2 | 65.6 | 3.7 |
| 2 −4 4 | 1.8171 | 50.16 | 2 | 584.4 | 6.2 | 66.5 | 3.8 |
| 2 4 −4 | 1.8166 | 50.18 | 2 | 584.0 | 6.2 | 65.3 | 3.7 |
| −2 4 4 | 1.8161 | 50.19 | 2 | 587.7 | 6.3 | 66.0 | 3.8 |
| 4 2 −4 | 1.8159 | 50.20 | 2 | 592.1 | 6.4 | 67.7 | 4.0 |
| −4 2 4 | 1.8153 | 50.22 | 2 | 594.7 | 6.4 | 68.1 | 4.0 |
| 3 3 6 | 1.8011 | 50.64 | 2 | 412.8 | 3.0 | 89.5 | 6.8 |
| 3 −3 6 | 1.8002 | 50.67 | 2 | 413.1 | 3.0 | 89.8 | 6.9 |
| 3 3 −6 | 1.7984 | 50.72 | 2 | 416.2 | 3.1 | 91.4 | 7.1 |
| −3 3 6 | 1.7978 | 50.74 | 2 | 415.1 | 3.1 | 91.3 | 7.1 |
| 4 0 8 | 1.7476 | 52.31 | 2 | 753.3 | 9.4 | 115.2 | 10.7 |
| 0 4 8 | 1.7458 | 52.37 | 2 | 761.0 | 9.6 | 116.9 | 11.0 |
| 0 4 −8 | 1.7455 | 52.37 | 2 | 760.9 | 9.6 | 116.9 | 11.0 |
| 4 0 −8 | 1.7434 | 52.44 | 2 | 777.3 | 10.0 | 118.3 | 11.3 |
| 4 2 6 | 1.7257 | 53.02 | 2 | 464.1 | 3.5 | 73.6 | 4.3 |
| 2 4 6 | 1.7252 | 53.04 | 2 | 463.9 | 3.5 | 73.5 | 4.3 |
| 4 −2 6 | 1.7251 | 53.04 | 2 | 463.8 | 3.5 | 73.7 | 4.3 |
| 2 −4 6 | 1.7244 | 53.06 | 2 | 461.4 | 3.4 | 73.3 | 4.2 |
| 2 4 −6 | 1.7235 | 53.10 | 2 | 439.3 | 3.1 | 69.4 | 3.8 |
| −2 4 6 | 1.7231 | 53.11 | 2 | 438.4 | 3.1 | 69.4 | 3.8 |
| 4 2 −6 | 1.7226 | 53.12 | 2 | 456.4 | 3.3 | 72.3 | 4.1 |
| −4 2 6 | 1.7221 | 53.14 | 2 | 454.6 | 3.3 | 72.1 | 4.1 |
| 1 1 14 | 1.6764 | 54.71 | 2 | 361.2 | 2.0 | 80.6 | 4.9 |
| 1 −1 14 | 1.6762 | 54.72 | 2 | 362.3 | 2.0 | 81.1 | 4.9 |
| −1 1 14 | 1.6747 | 54.77 | 2 | 362.1 | 2.0 | 81.6 | 5.0 |
| 1 1 −14 | 1.6746 | 54.77 | 2 | 362.3 | 2.0 | 81.4 | 5.0 |
| 5 1 2 | 1.6543 | 55.50 | 2 | 256.1 | 1.0 | 68.7 | 3.5 |
| 1 5 2 | 1.6542 | 55.51 | 2 | 261.8 | 1.0 | 70.3 | 3.6 |
| 5 −1 2 | 1.6540 | 55.51 | 2 | 253.3 | 0.9 | 68.0 | 3.4 |
| 1 −5 2 | 1.6538 | 55.52 | 2 | 261.9 | 1.0 | 70.2 | 3.6 |
| 4 0 10 | 1.6062 | 57.31 | 2 | 530.6 | 3.8 | 74.2 | 3.8 |
| 0 4 10 | 1.6045 | 57.38 | 2 | 524.1 | 3.7 | 73.4 | 3.8 |
| 0 4 −10 | 1.6042 | 57.39 | 2 | 521.7 | 3.7 | 73.0 | 3.7 |
| 4 0 −10 | 1.6022 | 57.47 | 2 | 517.2 | 3.6 | 72.8 | 3.7 |
| 0 0 16 | 1.5264 | 60.62 | 2 | 1173.4 | 16.4 | 198.3 | 25.2 |
| 4 4 0 | 1.5049 | 61.58 | 2 | 722.3 | 6.0 | 129.0 | 10.4 |
| 4 −4 0 | 1.5041 | 61.61 | 2 | 725.6 | 6.0 | 129.3 | 10.5 |
| 2 2 16 | 1.3624 | 68.86 | 2 | 612.9 | 3.4 | 102.4 | 5.6 |
| 2 −2 16 | 1.3621 | 68.88 | 2 | 614.0 | 3.4 | 102.6 | 5.6 |
| 2 2 −16 | 1.3603 | 68.98 | 2 | 633.3 | 3.6 | 105.4 | 5.9 |
| −2 2 16 | 1.3603 | 68.98 | 2 | 634.9 | 3.6 | 105.6 | 6.0 |
| 4 4 8 | 1.3508 | 69.53 | 2 | 461.3 | 1.9 | 84.2 | 3.7 |
| 4 −4 8 | 1.3502 | 69.57 | 2 | 465.7 | 1.9 | 84.7 | 3.8 |
| 4 4 −8 | 1.3488 | 69.66 | 2 | 481.2 | 2.0 | 87.1 | 4.0 |
| −4 4 8 | 1.3483 | 69.68 | 2 | 485.7 | 2.1 | 87.7 | 4.0 |
| 2 6 0 | 1.3460 | 69.82 | 2 | 434.9 | 1.7 | 82.7 | 3.6 |
| 6 2 0 | 1.3458 | 69.83 | 2 | 440.6 | 1.7 | 82.3 | 3.5 |
| 2 −6 0 | 1.3456 | 69.85 | 2 | 438.1 | 1.7 | 83.1 | 3.6 |
| 6 −2 0 | 1.3454 | 69.86 | 2 | 443.7 | 1.7 | 82.7 | 3.6 |

### Limits

As a test, six supercells were drawn from the harmonic phonons' own distribution of displacements, with zero-point motion. This is the rms force that the harmonic constants miss in them, as a share of the whole, at the first of 100, 300 and 600 K where it passes 40%. The test's supercell is smaller than the phonons', and has harmonic constants of its own. A large share need not shift an element's mean frequency much.

| T (K) | All atoms of F2-1 | Li | Ga | Pd | I |
| --- | --- | --- | --- | --- | --- |
| 300 | 36% | 57% | 31% | 31% | 35% |
| 600 | 50% | 67% | 45% | 50% | 48% |

Texture, absorption, anomalous scattering and diffuse scattering are left out. In F2-1 50% of the rms force at 600 K isn't harmonic, so its values at that temperature and above are rough. For Li in F2-1 57% of the rms force isn't harmonic at 300 K, so that element's motion is rough from there. No separate long-range electric term is added to the phonons, so the splitting of longitudinal from transverse optical modes is missing at Γ and rough near it.

## Local structure and the atoms' vibrations of polymorph F2-1

The phonons here are calculated in the learned interatomic potential that was used for the structure search.

Total scattering and X-ray absorption fine structure see distances between atoms, blurred by vibration. Neighbours tend to move together, so the blur is less than their separate motions would give. For two atoms joined by the unit vector d, the mean square relative displacement is σ² = d·U₁·d + d·U₂·d − 2⟨(d·u₁)(d·u₂)⟩, where U is an atom's own mean square displacement and the last term is summed over all the phonons with their phases.

### Polymorph F2-1

The phonons are the learned potential's, from a supercell of 1456 atoms and a mesh of 10×10×4 wave vectors. Distances are those of its static structure, with no thermal expansion.

#### Near contacts

Each row is a set of contacts that symmetry makes equal, in the first shell of its two elements. Two elements are listed if their shortest distance is within 1.25 times the larger of their nearest-neighbour distances. A shell ends at the widest gap in their distances that begins within 1.35 times the shortest. σ² is in Å². The last column is the share of the two atoms' separate motion at 300 K that their moving together removes.

| Pair | Length (Å) | In the primitive cell | σ² at 20 K | σ² at 100 K | σ² at 200 K | σ² at 300 K | σ² at 450 K | σ² at 600 K | Correlation |
| --- | --- | --- | --- | --- | --- | --- | --- | --- | --- |
| Li–Pd | 3.044 | 2 | 0.0118 | 0.0148 | 0.0220 | 0.0306 | 0.0442 | 0.0582 | 34% |
| Li–I | 2.859 | 2 | 0.0113 | 0.0131 | 0.0187 | 0.0257 | 0.0369 | 0.0484 | 56% |
| Li–I | 2.907 | 2 | 0.0118 | 0.0143 | 0.0212 | 0.0294 | 0.0424 | 0.0557 | 38% |
| Li–I | 2.910 | 2 | 0.0129 | 0.0157 | 0.0237 | 0.0331 | 0.0481 | 0.0633 | 55% |
| Li–I | 2.913 | 2 | 0.0119 | 0.0145 | 0.0214 | 0.0297 | 0.0429 | 0.0565 | 47% |
| Li–I | 2.921 | 2 | 0.0122 | 0.0149 | 0.0221 | 0.0307 | 0.0445 | 0.0585 | 45% |
| Li–I | 2.924 | 2 | 0.0122 | 0.0149 | 0.0223 | 0.0310 | 0.0448 | 0.0590 | 45% |
| Li–I | 2.931 | 2 | 0.0122 | 0.0151 | 0.0227 | 0.0316 | 0.0457 | 0.0602 | 45% |
| Li–I | 2.931 | 2 | 0.0123 | 0.0152 | 0.0228 | 0.0318 | 0.0461 | 0.0607 | 45% |
| Li–I | 2.931 | 2 | 0.0124 | 0.0153 | 0.0229 | 0.0320 | 0.0463 | 0.0610 | 45% |
| Li–I | 2.934 | 2 | 0.0124 | 0.0153 | 0.0230 | 0.0321 | 0.0465 | 0.0612 | 45% |
| Li–I | 2.934 | 2 | 0.0123 | 0.0152 | 0.0228 | 0.0318 | 0.0461 | 0.0606 | 44% |
| Li–I | 2.936 | 2 | 0.0127 | 0.0157 | 0.0236 | 0.0331 | 0.0479 | 0.0631 | 44% |
| Li–I | 2.936 | 2 | 0.0124 | 0.0154 | 0.0231 | 0.0323 | 0.0468 | 0.0616 | 44% |
| Li–I | 2.937 | 2 | 0.0125 | 0.0156 | 0.0235 | 0.0328 | 0.0476 | 0.0627 | 45% |
| Li–I | 2.953 | 2 | 0.0129 | 0.0163 | 0.0248 | 0.0348 | 0.0505 | 0.0666 | 43% |
| Li–I | 2.969 | 2 | 0.0142 | 0.0179 | 0.0278 | 0.0392 | 0.0571 | 0.0754 | 38% |
| Li–I | 2.972 | 2 | 0.0123 | 0.0162 | 0.0250 | 0.0351 | 0.0510 | 0.0672 | 40% |
| Li–I | 2.978 | 2 | 0.0149 | 0.0190 | 0.0299 | 0.0425 | 0.0620 | 0.0819 | 38% |
| Li–I | 2.984 | 2 | 0.0143 | 0.0183 | 0.0287 | 0.0407 | 0.0593 | 0.0783 | 36% |
| Li–I | 2.992 | 2 | 0.0148 | 0.0192 | 0.0303 | 0.0430 | 0.0629 | 0.0830 | 36% |
| Li–I | 2.996 | 2 | 0.0150 | 0.0194 | 0.0307 | 0.0435 | 0.0636 | 0.0840 | 36% |
| Li–I | 3.002 | 2 | 0.0152 | 0.0200 | 0.0320 | 0.0455 | 0.0666 | 0.0880 | 34% |
| Li–I | 3.003 | 2 | 0.0150 | 0.0224 | 0.0370 | 0.0531 | 0.0780 | 0.1032 | 28% |
| Li–I | 3.013 | 2 | 0.0152 | 0.0201 | 0.0322 | 0.0459 | 0.0671 | 0.0887 | 32% |
| Ga–Pd | 2.476 | 2 | 0.0021 | 0.0025 | 0.0038 | 0.0054 | 0.0078 | 0.0103 | 84% |
| Ga–Pd | 2.483 | 2 | 0.0021 | 0.0026 | 0.0040 | 0.0056 | 0.0081 | 0.0106 | 86% |
| Ga–Pd | 2.486 | 2 | 0.0022 | 0.0026 | 0.0040 | 0.0057 | 0.0083 | 0.0109 | 85% |
| Ga–Pd | 2.490 | 2 | 0.0022 | 0.0027 | 0.0041 | 0.0057 | 0.0083 | 0.0110 | 86% |
| Ga–Pd | 2.491 | 2 | 0.0022 | 0.0027 | 0.0041 | 0.0058 | 0.0085 | 0.0112 | 85% |
| Ga–Pd | 2.492 | 2 | 0.0022 | 0.0027 | 0.0041 | 0.0058 | 0.0085 | 0.0112 | 85% |
| Ga–Pd | 2.508 | 2 | 0.0023 | 0.0029 | 0.0045 | 0.0064 | 0.0093 | 0.0123 | 83% |
| Ga–Pd | 2.513 | 2 | 0.0023 | 0.0029 | 0.0046 | 0.0066 | 0.0096 | 0.0126 | 84% |
| Ga–I | 2.569 | 2 | 0.0018 | 0.0021 | 0.0030 | 0.0041 | 0.0059 | 0.0078 | 88% |
| Ga–I | 2.599 | 2 | 0.0019 | 0.0023 | 0.0034 | 0.0048 | 0.0070 | 0.0092 | 89% |
| Ga–I | 2.604 | 2 | 0.0019 | 0.0023 | 0.0034 | 0.0048 | 0.0069 | 0.0091 | 86% |
| Ga–I | 2.605 | 2 | 0.0019 | 0.0023 | 0.0034 | 0.0048 | 0.0069 | 0.0091 | 86% |
| Ga–I | 2.605 | 2 | 0.0020 | 0.0023 | 0.0034 | 0.0048 | 0.0070 | 0.0092 | 86% |
| Ga–I | 2.606 | 2 | 0.0020 | 0.0023 | 0.0035 | 0.0048 | 0.0070 | 0.0092 | 86% |
| Ga–I | 2.612 | 2 | 0.0020 | 0.0024 | 0.0036 | 0.0050 | 0.0072 | 0.0095 | 86% |
| Ga–I | 2.616 | 2 | 0.0020 | 0.0024 | 0.0036 | 0.0051 | 0.0074 | 0.0097 | 86% |
| Pd–Pd | 3.006 | 2 | 0.0030 | 0.0060 | 0.0110 | 0.0161 | 0.0240 | 0.0319 | 55% |
| Pd–Pd | 3.019 | 1 | 0.0032 | 0.0067 | 0.0124 | 0.0182 | 0.0272 | 0.0361 | 50% |
| Pd–Pd | 3.023 | 2 | 0.0031 | 0.0062 | 0.0113 | 0.0167 | 0.0249 | 0.0330 | 59% |
| Pd–Pd | 3.058 | 2 | 0.0035 | 0.0080 | 0.0150 | 0.0222 | 0.0332 | 0.0441 | 42% |
| Pd–Pd | 3.111 | 1 | 0.0039 | 0.0101 | 0.0191 | 0.0283 | 0.0422 | 0.0562 | 31% |
| Pd–I | 2.654 | 2 | 0.0018 | 0.0023 | 0.0036 | 0.0051 | 0.0074 | 0.0098 | 84% |
| Pd–I | 2.664 | 2 | 0.0018 | 0.0023 | 0.0037 | 0.0053 | 0.0077 | 0.0102 | 83% |
| Pd–I | 2.665 | 2 | 0.0018 | 0.0023 | 0.0038 | 0.0054 | 0.0078 | 0.0104 | 83% |
| Pd–I | 2.665 | 2 | 0.0018 | 0.0023 | 0.0036 | 0.0051 | 0.0075 | 0.0099 | 85% |
| Pd–I | 2.665 | 2 | 0.0018 | 0.0023 | 0.0037 | 0.0053 | 0.0078 | 0.0103 | 83% |
| Pd–I | 2.670 | 2 | 0.0018 | 0.0024 | 0.0038 | 0.0054 | 0.0079 | 0.0104 | 83% |
| Pd–I | 2.670 | 2 | 0.0019 | 0.0024 | 0.0039 | 0.0055 | 0.0081 | 0.0107 | 82% |
| Pd–I | 2.674 | 2 | 0.0019 | 0.0024 | 0.0039 | 0.0056 | 0.0082 | 0.0109 | 82% |
| Pd–I | 2.892 | 2 | 0.0027 | 0.0048 | 0.0087 | 0.0127 | 0.0189 | 0.0251 | 65% |
| Pd–I | 2.893 | 2 | 0.0027 | 0.0047 | 0.0085 | 0.0125 | 0.0185 | 0.0246 | 61% |
| Pd–I | 2.904 | 2 | 0.0028 | 0.0050 | 0.0091 | 0.0133 | 0.0198 | 0.0263 | 66% |
| Pd–I | 2.909 | 2 | 0.0028 | 0.0051 | 0.0092 | 0.0136 | 0.0202 | 0.0268 | 60% |
| Pd–I | 2.912 | 2 | 0.0029 | 0.0053 | 0.0096 | 0.0141 | 0.0209 | 0.0278 | 60% |
| Pd–I | 2.917 | 2 | 0.0030 | 0.0055 | 0.0100 | 0.0148 | 0.0220 | 0.0292 | 60% |
| Pd–I | 2.919 | 2 | 0.0029 | 0.0053 | 0.0096 | 0.0142 | 0.0211 | 0.0280 | 59% |
| Pd–I | 2.962 | 2 | 0.0031 | 0.0059 | 0.0109 | 0.0160 | 0.0238 | 0.0316 | 54% |

Where a shell is narrow, a measurement sees its thermal σ² and the static variance of its lengths added together. By kind, and split at any gap of over 0.2 Å, these are:

| Pair | Contacts in the primitive cell | Mean length (Å) | Static variance (Å²) | Thermal σ² at 20 K (Å²) | At 300 K | Range of lengths (Å) | Range of σ² at 300 K |
| --- | --- | --- | --- | --- | --- | --- | --- |
| Li–Pd | 2 | 3.044 | 0.0000 | 0.0118 | 0.0306 | 3.044 to 3.044 | 0.0306 to 0.0306 |
| Li–I | 48 | 2.949 | 0.0014 | 0.0131 | 0.0359 | 2.859 to 3.013 | 0.0257 to 0.0531 |
| Ga–Pd | 16 | 2.492 | 0.0001 | 0.0022 | 0.0059 | 2.476 to 2.513 | 0.0054 to 0.0066 |
| Ga–I | 16 | 2.602 | 0.0002 | 0.0019 | 0.0048 | 2.569 to 2.616 | 0.0041 to 0.0051 |
| Pd–Pd | 8 | 3.038 | 0.0011 | 0.0033 | 0.0196 | 3.006 to 3.111 | 0.0161 to 0.0283 |
| Pd–I from 2.65 Å | 16 | 2.666 | 0.0000 | 0.0018 | 0.0053 | 2.654 to 2.674 | 0.0051 to 0.0056 |
| Pd–I from 2.89 Å | 16 | 2.913 | 0.0004 | 0.0029 | 0.0139 | 2.892 to 2.962 | 0.0125 to 0.0160 |

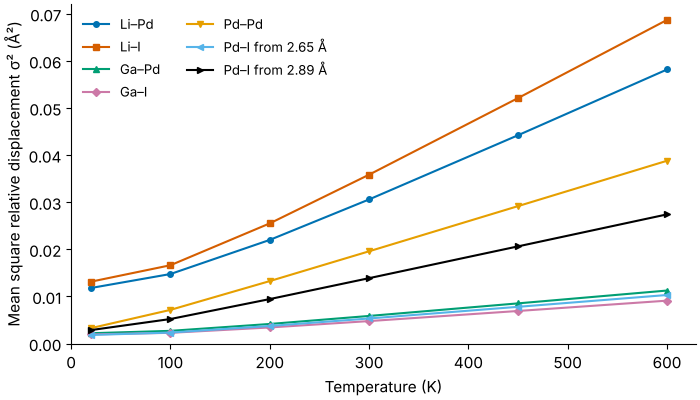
The mean σ² of each kind of near contact in F2-1. A stiff bond has a small value that rises slowly.

#### Pair distribution

Every pair within 13.5 Å adds a Gaussian of variance σ² at its distance. With ρᵢⱼ(r) the pairs of two elements per Å and per atom, each counted from both of its atoms, ρ the atoms per Å³ and w an element's weight, G(r) = Σ wᵢ·wⱼ·ρᵢⱼ(r)/(⟨w⟩²·r) − 4πr·ρ. Here ρ = 1/29.748. For X-rays w is taken as the atomic number, and for neutrons it is the natural element's scattering length in pymatgen's table. That length is negative for Li, whose pairs with the other elements give negative peaks. At 300 K, in 1/Å²:

| r (Å) | X-rays | neutrons |
| --- | --- | --- |
| 1.20 | −0.51 | −0.51 |
| 1.30 | −0.55 | −0.55 |
| 1.40 | −0.59 | −0.59 |
| 1.50 | −0.63 | −0.63 |
| 1.60 | −0.68 | −0.68 |
| 1.70 | −0.72 | −0.72 |
| 1.80 | −0.76 | −0.76 |
| 1.90 | −0.80 | −0.80 |
| 2.00 | −0.84 | −0.84 |
| 2.10 | −0.89 | −0.89 |
| 2.20 | −0.93 | −0.93 |
| 2.30 | −0.92 | −0.86 |
| 2.40 | −0.49 | 0.24 |
| 2.50 | 0.48 | 2.22 |
| 2.60 | 1.61 | 3.08 |
| 2.70 | 1.06 | 1.24 |
| 2.80 | −0.01 | −0.42 |
| 2.90 | 0.18 | −0.28 |
| 3.00 | 0.10 | −0.21 |
| 3.10 | −0.33 | −0.37 |
| 3.20 | −0.62 | −0.40 |
| 3.30 | −0.73 | −0.30 |
| 3.40 | −0.81 | −0.33 |
| 3.50 | −0.98 | −0.62 |
| 3.60 | −1.01 | −0.91 |
| 3.70 | −0.60 | −0.78 |
| 3.80 | 0.27 | −0.21 |
| 3.90 | 1.18 | 0.42 |
| 4.00 | 1.73 | 0.80 |
| 4.10 | 2.00 | 1.06 |
| 4.20 | 2.24 | 1.47 |
| 4.30 | 2.19 | 1.67 |
| 4.40 | 1.56 | 1.19 |
| 4.50 | 0.68 | 0.37 |
| 4.60 | −0.13 | −0.32 |
| 4.70 | −0.67 | −0.69 |
| 4.80 | −0.70 | −0.62 |
| 4.90 | −0.39 | −0.27 |
| 5.00 | −0.27 | −0.11 |
| 5.10 | −0.44 | −0.18 |
| 5.20 | −0.60 | −0.23 |
| 5.30 | −0.76 | −0.36 |
| 5.40 | −1.00 | −0.75 |
| 5.50 | −1.26 | −1.22 |
| 5.60 | −1.31 | −1.45 |
| 5.70 | −1.09 | −1.35 |
| 5.80 | −0.70 | −1.02 |
| 5.90 | −0.35 | −0.69 |
| 6.00 | −0.31 | −0.61 |
| 6.10 | −0.55 | −0.76 |
| 6.20 | −0.68 | −0.77 |
| 6.30 | −0.43 | −0.33 |
| 6.40 | 0.06 | 0.42 |
| 6.50 | 0.44 | 1.00 |
| 6.60 | 0.52 | 1.06 |
| 6.70 | 0.46 | 0.80 |
| 6.80 | 0.55 | 0.67 |
| 6.90 | 0.82 | 0.80 |
| 7.00 | 1.09 | 1.03 |
| 7.10 | 1.17 | 1.11 |
| 7.20 | 0.97 | 0.94 |
| 7.30 | 0.64 | 0.61 |
| 7.40 | 0.42 | 0.33 |
| 7.50 | 0.31 | 0.12 |
| 7.60 | 0.11 | −0.15 |
| 7.70 | −0.25 | −0.51 |
| 7.80 | −0.66 | −0.88 |
| 7.90 | −0.97 | −1.16 |
| 8.00 | −1.08 | −1.28 |

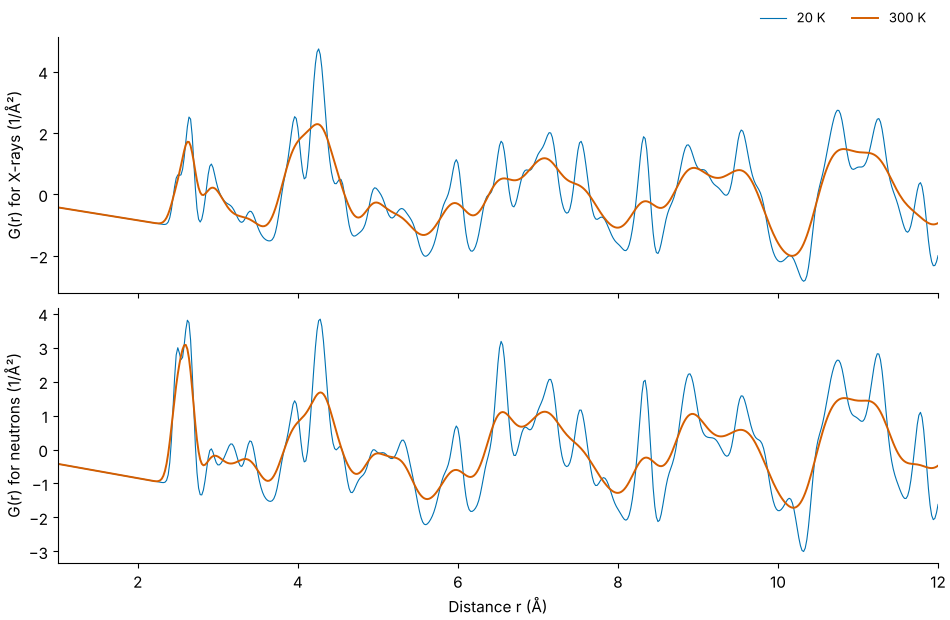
The reduced pair distribution function of F2-1 at 20 and 300 K, weighted for X-rays and for neutrons. The peaks' widths come from harmonic vibration alone, with no instrument's blur.

#### Kinetic energies and isotopes

An atom's kinetic energy K is half of its share of every mode's energy, and its mean force constant is its mass times its mean square angular frequency. K exceeds the classical 3kT/2 by an amount that, when hot, goes as the force constant over the mass, so among one element's sites the stiffest draws the heavy isotopes most. Modes too soft to count elsewhere are given their classical energy here. For a nominal isotope one unit heavier than the element's mean mass m, whether or not it has one, ln β = (K/kT − 3/2)/(m + 1), to first order in the mass. For the first site below at 300 K that is (42.137/25.852 − 1.5)/(6.94 + 1) = 16.37×10⁻³. Between two phases at equilibrium the difference of their 1000 ln β is the vibrational part of the fractionation, per thousand. In the heaviest elements the nucleus's size matters more.

| Element | Atoms | Nearest neighbour (Å) | K at 20 K (meV) | K at 300 K | K at 600 K | Force constant (N/m) | 1000 ln β at 300 K | At 600 K |
| --- | --- | --- | --- | --- | --- | --- | --- | --- |
| Li | 2 | 2.913 | 19.593 | 42.137 | 79.260 | 19 | 16.37 | 4.15 |
| Li | 2 | 2.924 | 19.832 | 42.204 | 79.294 | 19 | 16.69 | 4.23 |
| Li | 2 | 2.859 | 19.611 | 42.148 | 79.266 | 19 | 16.42 | 4.16 |
| Li | 1 | 2.907 | 20.239 | 42.388 | 79.390 | 20 | 17.59 | 4.47 |
| Li | 1 | 2.921 | 19.657 | 42.155 | 79.269 | 19 | 16.45 | 4.17 |
| Ga | 2 | 2.490 | 14.350 | 40.918 | 78.640 | 120 | 1.17 | 0.30 |
| Ga | 2 | 2.483 | 14.388 | 40.922 | 78.642 | 121 | 1.17 | 0.30 |
| Ga | 1 | 2.491 | 14.222 | 40.899 | 78.630 | 119 | 1.16 | 0.29 |
| Ga | 2 | 2.476 | 14.358 | 40.895 | 78.628 | 119 | 1.16 | 0.29 |
| Ga | 1 | 2.486 | 14.369 | 40.914 | 78.638 | 120 | 1.17 | 0.30 |
| Pd | 2 | 2.486 | 11.452 | 40.127 | 78.236 | 115 | 0.49 | 0.12 |
| Pd | 2 | 2.476 | 11.521 | 40.144 | 78.245 | 117 | 0.49 | 0.12 |
| Pd | 2 | 2.490 | 11.517 | 40.151 | 78.248 | 117 | 0.49 | 0.12 |
| Pd | 2 | 2.508 | 11.255 | 40.066 | 78.205 | 110 | 0.46 | 0.12 |
| I | 2 | 2.604 | 7.572 | 39.387 | 77.863 | 62 | 0.18 | 0.05 |
| I | 2 | 2.606 | 7.583 | 39.386 | 77.862 | 62 | 0.18 | 0.05 |
| I | 2 | 2.569 | 7.398 | 39.396 | 77.867 | 63 | 0.19 | 0.05 |
| I | 2 | 2.605 | 7.573 | 39.385 | 77.862 | 62 | 0.18 | 0.05 |
| I | 2 | 2.665 | 8.197 | 39.460 | 77.899 | 69 | 0.21 | 0.05 |
| I | 2 | 2.674 | 8.156 | 39.451 | 77.894 | 68 | 0.20 | 0.05 |
| I | 2 | 2.665 | 7.878 | 39.424 | 77.881 | 65 | 0.20 | 0.05 |
| I | 2 | 2.654 | 8.169 | 39.463 | 77.900 | 69 | 0.21 | 0.05 |
| I | 2 | 2.605 | 7.568 | 39.386 | 77.862 | 62 | 0.18 | 0.05 |
| I | 2 | 2.616 | 7.465 | 39.366 | 77.852 | 60 | 0.18 | 0.04 |
| I | 2 | 2.612 | 7.586 | 39.384 | 77.861 | 61 | 0.18 | 0.05 |
| I | 2 | 2.599 | 7.513 | 39.393 | 77.866 | 62 | 0.19 | 0.05 |
| I | 2 | 2.670 | 8.118 | 39.449 | 77.893 | 68 | 0.20 | 0.05 |
| I | 2 | 2.670 | 8.152 | 39.449 | 77.893 | 68 | 0.20 | 0.05 |
| I | 2 | 2.665 | 8.229 | 39.466 | 77.902 | 70 | 0.21 | 0.05 |
| I | 2 | 2.664 | 8.168 | 39.457 | 77.897 | 69 | 0.21 | 0.05 |

### Limits

As a test, six supercells were drawn from the harmonic phonons' own distribution of displacements, with zero-point motion. This is the rms force that the harmonic constants miss in them, as a share of the whole, at the first of 100, 300 and 600 K where it passes 40%. The test's supercell is smaller than the phonons', and has harmonic constants of its own. A large share need not shift an element's mean frequency much.

| T (K) | All atoms of F2-1 | Li | Ga | Pd | I |
| --- | --- | --- | --- | --- | --- |
| 300 | 36% | 57% | 31% | 31% | 35% |
| 600 | 50% | 67% | 45% | 50% | 48% |

The motion is harmonic, so the peaks are symmetric. These values have no error bar of their own. In F2-1 50% of the rms force at 600 K isn't harmonic, so its values at that temperature and above are rough. For Li in F2-1 57% of the rms force isn't harmonic at 300 K, so that element's motion is rough from there. No separate long-range electric term is added to the phonons, so the splitting of longitudinal from transverse optical modes is missing at Γ and rough near it.

## Optical properties of LiGaPdI4 in polymorph F2-1

It is one ordered structure, in space group P1.

#### Set-up

The cell has 56 atoms, and these vectors in Å, which fix the axes x, y and z and all fractional coordinates: a₁ = (8.4448, -0.0012, -0.0030); a₂ = (-0.0030, 8.4452, 0.0039); a₃ = (-0.0564, -0.0074, 24.1718). The ground state is that of r²SCAN+rVV10 in VASP, at 600 eV on a 2×2×1 mesh, with 496 valence electrons.

```
       N       E                     dE             d eps       ncg     rms          rms(c)
DAV:   1    -0.110619280233E+04   -0.11062E+04   -0.14363E+01  3255   0.135E+01    0.823E+00
DAV:   2    -0.110602725767E+04    0.16554E+00   -0.17555E+00  3795   0.990E+00    0.790E+00
DAV:   3    -0.110605986025E+04   -0.32603E-01   -0.43028E-01  3540   0.224E+00    0.628E+00
DAV:   4    -0.110606834433E+04   -0.84841E-02   -0.18681E-01  4410   0.222E+00    0.578E+00
DAV:   5    -0.110606959857E+04   -0.12542E-02   -0.45433E-02  3855   0.100E+00    0.486E+00
DAV:   6    -0.110607650648E+04   -0.69079E-02   -0.82206E-02  4170   0.149E+00    0.297E+00
DAV:   7    -0.110607440086E+04    0.21056E-02   -0.15404E-02  3735   0.438E-01    0.232E+00
DAV:   8    -0.110606453804E+04    0.98628E-02   -0.31146E-02  4080   0.114E+00    0.469E-01
DAV:   9    -0.110606585509E+04   -0.13171E-02   -0.72848E-03  3390   0.286E-01    0.666E-01
DAV:  10    -0.110606585012E+04    0.49737E-05   -0.99587E-04  4110   0.659E-02    0.800E-01
DAV:  11    -0.110606607074E+04   -0.22062E-03   -0.13256E-04  2835   0.353E-02    0.937E-01
DAV:  12    -0.110606704832E+04   -0.97758E-03   -0.89849E-04  3480   0.164E-01    0.142E+00
DAV:  13    -0.110606538164E+04    0.16667E-02   -0.32510E-04  3645   0.140E-01    0.442E-01
DAV:  14    -0.110606516990E+04    0.21174E-03   -0.22276E-04  3180   0.541E-02    0.309E-01
DAV:  15    -0.110606496853E+04    0.20137E-03   -0.13205E-05  1860   0.236E-02    0.184E-01
DAV:  16    -0.110606481042E+04    0.15811E-03   -0.11757E-05  1800   0.157E-02    0.850E-02
DAV:  17    -0.110606469509E+04    0.11533E-03   -0.11251E-05  1710   0.202E-02    0.783E-02
DAV:  18    -0.110606461787E+04    0.77223E-04   -0.12202E-05  1740   0.159E-02    0.118E-01
DAV:  19    -0.110606462295E+04   -0.50829E-05   -0.75076E-06  1740   0.153E-02
   1 F= -.11060646E+04 E0= -.11060646E+04  d E =-.714159E-32
```

Its density was then held while many empty bands were found on other meshes. ε₂ is the sum of the squared dipoles of all the vertical transitions at each energy, broadened by Gaussians of 0.1 eV, since tetrahedra need too much memory in so large a cell. This treats electrons and holes as independent, so it has no excitons, no local fields and no transitions that need a phonon. These are the optical run's main settings.

```
ENCUT = 600
NBANDS = 716
ISMEAR = 0
SIGMA = 0.1
METAGGA = R2SCAN
LUSE_VDW = True
BPARAM = 11.95
CPARAM = 0.0093
ICHARG = 11
LOPTICS = True
OMEGAMAX = 120
NEDOS = 12001
CSHIFT = 1e-06
```

#### Convergence

On the 2×2×1 mesh VASP's real part begins with the static tensor:

```
  frequency dependent      REAL DIELECTRIC FUNCTION (independent particle, no local field effects) density-density
     E(ev)        X           Y           Z
    0.000000    7.008831    7.121412    8.210696
```

On the 3×3×1 mesh VASP's real part begins with the static tensor:

```
  frequency dependent      REAL DIELECTRIC FUNCTION (independent particle, no local field effects) density-density
     E(ev)        X           Y           Z
    0.000000    6.681736    6.784321    7.843827
```

| Mesh | Distinct points | Bands | Complete to (eV) | Least direct gap (eV) | ε₁(0) along x | Along y | Along z | Mean |
| --- | --- | --- | --- | --- | --- | --- | --- | --- |
| 2×2×1 | 4 | 720 | 21.94 | 0.784 | 7.005 | 7.117 | 8.200 | 7.441 |
| 3×3×1 | 5 | 720 | 22.14 | 0.784 | 6.679 | 6.781 | 7.834 | 7.098 |

A run is complete up to its top band's lowest level, measured from the valence top. VASP rounds the number of bands up to suit its processors, so two meshes can have unlike numbers. The finer mesh is the one used from here on. As a check, the static limit was also summed directly from the dipoles at the mesh's points, as ε = 1 + (8π e²/V) Σ w r²/ΔE, where r² is the squared dipole as a mean over x, y and z, with e² = 14.400 eV Å, V = 1723.89 Å³ and w each point's weight with its spins. That gives 7.099, against 7.103 from VASP. Up to 19 eV, where both runs are complete, this sum is 7.394 on the coarser mesh and 7.052 on the finer. The table shows how this sum and the oscillator strengths build up with the transitions' energy.

| Up to (eV) | ε₁(0) so far | Electrons' worth of strength |
| --- | --- | --- |
| 1 | 1.117 | 0.12 |
| 2 | 2.299 | 3.89 |
| 3 | 2.961 | 8.79 |
| 4 | 3.507 | 17.56 |
| 5 | 4.091 | 32.32 |
| 6 | 4.713 | 55.73 |
| 7 | 5.299 | 87.08 |
| 8 | 5.931 | 131.33 |
| 10 | 6.555 | 192.38 |
| 12 | 6.802 | 229.06 |
| 14 | 6.931 | 255.73 |
| 16 | 6.998 | 274.47 |
| 18 | 7.037 | 288.33 |
| 20 | 7.064 | 300.34 |
| 22 | 7.081 | 309.63 |
| 24 | 7.090 | 315.54 |
| 26 | 7.093 | 317.93 |
| 28 | 7.094 | 318.64 |
| 30 | 7.094 | 319.26 |
| all | 7.099 | 333.94 |

A complete set of bands would give about the cell's 496 electrons, so 162 are missing, all in transitions above 22.14 eV. One electron's strength at the energy ΔE adds (4π e² ħ²/mV)/ΔE² = 0.80 eV²/ΔE² to the static permittivity. So the permittivity here is too low, by at most 162 × 0.80/22.14² = 0.26, and by less as far as those transitions lie higher.

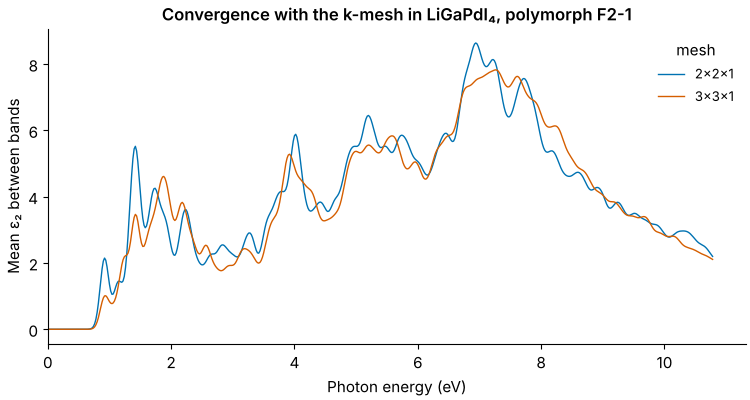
The mean ε₂ of transitions between bands on each k-mesh, as calculated, with no shift and no further smoothing.

#### The gap

The band edges were sought on the finer mesh and in a further run at the held density, at Γ and at the band edges' own points. These are VASP's levels in eV round the gap, where the edges and the least direct gap lie.

```
 k-point     1 :       0.0000    0.0000    0.0000
  band No.  band energies     occupation
    247       3.1642      2.00000
    248       3.2983      2.00000
    249       4.0819      0.00000
    250       4.3744      0.00000
```

So r²SCAN+rVV10 has the valence top at Γ and the conduction bottom at Γ, and its gap is 4.0819 − 3.2983 = 0.784 eV. The least direct gap is 0.784 eV, at Γ.

A semilocal functional tends to make gaps too narrow, so the levels were calculated again in the hybrid HSE06. A gap needs fewer k-points than a spectrum does. It was run at 500 eV on a 2×2×1 mesh, with the band edges' own points added at no weight where the mesh lacks them. r²SCAN was run first with the same settings and no rVV10, to give the starting orbitals and a gap to compare with.

```
 k-point     1 :       0.0000    0.0000    0.0000
  band No.  band energies     occupation
    247       3.1759      2.00000
    248       3.3025      2.00000
    249       4.0987      0.00000
    250       4.3899      0.00000
```

Its gap is 4.0987 − 3.3025 = 0.796 eV, and its least direct gap among these few points 0.796 eV. The hybrid then took these settings and cycles.

```
ENCUT = 500
NBANDS = 272
GGA = PE
LHFCALC = True
HFSCREEN = 0.20787
PRECFOCK = Fast
```

```
       N       E                     dE             d eps       ncg     rms          rms(c)
DAV:   1    -0.186840118739E+03   -0.18684E+03   -0.76197E+00  3120   0.124E+01    0.677E+00
DAV:   2    -0.187033076302E+03   -0.19296E+00   -0.16317E+00  3264   0.535E+00    0.605E+00
DAV:   3    -0.187024253848E+03    0.88225E-02   -0.13913E-01  3904   0.165E+00    0.573E+00
DAV:   4    -0.187026811187E+03   -0.25573E-02   -0.44890E-02  2912   0.742E-01    0.464E+00
DAV:   5    -0.187028130968E+03   -0.13198E-02   -0.46660E-03  1808   0.411E-01    0.367E+00
DAV:   6    -0.187028340181E+03   -0.20921E-03   -0.24560E-03  1472   0.300E-01    0.288E+00
DAV:   7    -0.187029074414E+03   -0.73423E-03   -0.38311E-03  1824   0.171E-01    0.221E+00
DAV:   8    -0.187029607686E+03   -0.53327E-03   -0.12646E-03  1440   0.113E-01
   1 F= -.18702961E+03 E0= -.18702961E+03  d E =-.112599E-13
```

These are its levels at every point that was run.

```
 k-point     1 :       0.0000    0.0000    0.0000
  band No.  band energies     occupation
    247       2.8734      2.00000
    248       2.9454      2.00000
    249       4.1553      0.00000
    250       4.4930      0.00000
 k-point     2 :       0.5000    0.0000    0.0000
  band No.  band energies     occupation
    247       2.6946      2.00000
    248       2.8060      2.00000
    249       4.3885      0.00000
    250       4.6332      0.00000
 k-point     3 :       0.0000    0.5000    0.0000
  band No.  band energies     occupation
    247       2.7153      2.00000
    248       2.8379      2.00000
    249       4.4118      0.00000
    250       4.6341      0.00000
 k-point     4 :       0.5000    0.5000    0.0000
  band No.  band energies     occupation
    247       2.5489      2.00000
    248       2.5843      2.00000
    249       4.8452      0.00000
    250       4.9599      0.00000
```

The valence top lies at Γ and the conduction bottom at Γ, so the gap is 4.1553 − 2.9454 = 1.210 eV. Among these points the least direct gap is 1.210 eV, at Γ. At the same settings the hybrid thus changes the gap by +0.414 eV. Those settings, with no rVV10, a lower cutoff and fewer points, take the gap from r²SCAN+rVV10's 0.784 to 0.796 eV, which no error bar here covers. Against the gap of the spectrum's own bands, HSE06's lies 1.2099 − 0.7836 = 0.4263 eV higher. Moving all their empty levels up by that puts their least direct gap at 0.784 + 0.426 = 1.21 eV.

For an error bar both were run again on a 1×1×1 mesh. First r²SCAN, then HSE06:

```
 k-point     1 :       0.0000    0.0000    0.0000
  band No.  band energies     occupation
    247       3.1522      2.00000
    248       3.3138      2.00000
    249       4.1009      0.00000
    250       4.3854      0.00000
```

```
 k-point     1 :       0.0000    0.0000    0.0000
  band No.  band energies     occupation
    247       2.8321      2.00000
    248       2.9461      2.00000
    249       4.1847      0.00000
    250       4.5234      0.00000
```

Here the gaps are 4.1009 − 3.3138 = 0.787 eV and 4.1847 − 2.9461 = 1.239 eV, so the hybrid's change is +0.451 eV. HSE06's gaps on the two meshes differ by |1.2099 − 1.2386| = 0.0287 eV.

Heavy atoms' orbitals make up part of the band edges, so r²SCAN was also run with spinors and spin–orbit coupling, self-consistently on a 2×2×1 mesh with the band edges' own points added. Without the coupling it gave edges that are already printed above. These are the edges with it, where each level holds one electron.

```
 k-point     1 :       0.0000    0.0000    0.0000
  band No.  band energies     occupation
    493       3.2626      1.00000
    494       3.2626      1.00000
    495       3.4231      1.00000
    496       3.4231      1.00000
    497       4.1328      0.00000
    498       4.1328      0.00000
    499       4.4170      0.00000
    500       4.4170      0.00000
```

The gap goes from 4.0987 − 3.3025 = 0.796 eV to 4.1328 − 3.4231 = 0.710 eV, a change of -0.087 eV. Added to HSE06's gap, that gives 1.12 eV. The spectrum below leaves the coupling out.

#### Which transitions are allowed

A transition's oscillator strength along an axis is f = ΔE |r|² / (ħ²/2m), with r the dipole between its two states, read from VASP's file WAVEDER. It is added up over degenerate levels, for one spin. ħ²/2m is 3.810 eV Å². Here and below, physical constants are CODATA's. V1 is the highest filled band and C1 the lowest empty one. Here a transition counts as allowed if f reaches 0.05 along some axis, as forbidden if it stays under 0.001, and as weak in between. These are the lowest at the points of the further run, among those from at most the 11 highest filled bands to at most the 7 lowest empty ones, with r²SCAN+rVV10's own energies.

At Γ:

| ΔE (eV) | From | To | r² along x, y, z (Å²) | f along x | f along y | f along z | Kind |
| --- | --- | --- | --- | --- | --- | --- | --- |
| 0.784 | V1 (I p 68% and Pd d 31%) | C1 (Pd d 35%, Ga s 31% and I p 28%) | 0.0086, 0.0000, 0.0037 | 0.0018 | 0.0000 | 0.0008 | weak |
| 0.918 | V2 (I p 48% and Pd d 44%) | C1 (Pd d 35%, Ga s 31% and I p 28%) | 0.0062, 0.0000, 6.8653 | 0.0015 | 0.0000 | 1.6536 | allowed |
| 1.076 | V1 (I p 68% and Pd d 31%) | C2 (Pd d 36%, I p 30% and Ga s 29%) | 0.0022, 0.0000, 0.0003 | 0.0006 | 0.0000 | 0.0001 | forbidden |
| 1.082 | V3 (I p 55% and Pd d 39%) | C1 (Pd d 35%, Ga s 31% and I p 28%) | 0.0913, 0.0024, 0.0428 | 0.0259 | 0.0007 | 0.0121 | weak |
| 1.086 | V4 (I p 58% and Pd d 38%) | C1 (Pd d 35%, Ga s 31% and I p 28%) | 0.0071, 0.0256, 0.0029 | 0.0020 | 0.0073 | 0.0008 | weak |
| 1.104 | V1 (I p 68% and Pd d 31%) | C3 (Pd d 36%, I p 30% and Ga s 29%) | 0.0000, 0.0007, 0.0001 | 0.0000 | 0.0002 | 0.0000 | forbidden |
| 1.107 | V5 (I p 52% and Pd d 39%) | C1 (Pd d 35%, Ga s 31% and I p 28%) | 0.0010, 0.0151, 0.0002 | 0.0003 | 0.0044 | 0.0001 | weak |
| 1.117 | V6 (I p 58% and Pd d 38%) | C1 (Pd d 35%, Ga s 31% and I p 28%) | 0.0985, 0.0002, 0.0006 | 0.0289 | 0.0001 | 0.0002 | weak |
| 1.125 | V7 (I p 55% and Pd d 42%) | C1 (Pd d 35%, Ga s 31% and I p 28%) | 0.7569, 0.0000, 0.0000 | 0.2236 | 0.0000 | 0.0000 | allowed |
| 1.142 | V8 (I p 57% and Pd d 42%) | C1 (Pd d 35%, Ga s 31% and I p 28%) | 0.0000, 0.8489, 0.0000 | 0.0000 | 0.2544 | 0.0000 | allowed |
| 1.210 | V2 (I p 48% and Pd d 44%) | C2 (Pd d 36%, I p 30% and Ga s 29%) | 0.0085, 0.0000, 0.0117 | 0.0027 | 0.0000 | 0.0037 | weak |
| 1.217 | V9 (Pd d 53% and I p 43%) | C1 (Pd d 35%, Ga s 31% and I p 28%) | 0.0117, 0.0000, 0.0591 | 0.0037 | 0.0000 | 0.0189 | weak |

The lowest transition, at Γ, goes from I p 68% and Pd d 31% to Pd d 35%, Ga s 31% and I p 28%. It is weak, with f = 0.002 along x. The lowest allowed one at the points listed lies 0.134 eV higher, at Γ.

#### The spectrum

These are rows of VASP's imaginary part, every 0.1 eV and then every 0.5, on the 3×3×1 mesh, from just under the gap, before any shift.

```
  frequency dependent IMAGINARY DIELECTRIC FUNCTION (independent particle, no local field effects) density-density
     E(ev)      X         Y         Z
    0.500000    0.000001    0.000000    0.000001
    0.600000    0.000123    0.000000    0.000172
    0.700000    0.001787    0.000002    0.025729
    0.800000    0.004155    0.000022    0.713759
    0.900000    0.009989    0.002214    2.836508
    1.000000    0.125312    0.062503    2.258368
    1.100000    0.486165    0.366489    2.038746
    1.200000    0.670551    0.615079    4.592956
    1.300000    1.615097    1.635617    3.551351
    1.400000    3.770036    4.297675    1.982192
    1.500000    3.097327    3.328048    1.933177
    1.600000    1.969335    2.198571    4.105868
    1.700000    2.121959    2.177201    5.735856
    1.800000    3.383759    3.339756    5.816958
    1.900000    3.708615    3.991492    5.962888
    2.000000    2.949181    3.456122    4.468328
    2.100000    2.992205    2.999133    4.239821
    2.200000    3.426968    3.086789    4.859768
    2.300000    2.566585    2.490309    4.106065
    2.400000    1.829196    2.015700    3.539866
    2.500000    1.394831    1.573990    4.122685
    2.600000    1.349439    1.429867    4.554684
    2.700000    1.556971    1.622546    2.644077
    2.800000    1.852149    1.710892    1.740429
    2.900000    1.913405    1.854786    1.919296
    3.000000    1.881946    2.008113    1.947047
    3.100000    2.399748    2.328691    1.944640
    3.200000    2.549631    2.577799    2.140560
    3.300000    2.366794    2.579731    1.874819
    3.400000    2.335538    2.341682    1.336941
    3.500000    2.300054    2.588715    2.006628
    3.600000    2.819782    3.563610    2.914293
    3.700000    3.390339    3.970750    3.099258
    3.800000    3.575680    4.186682    5.113504
    3.900000    4.225051    4.627549    6.718810
    4.000000    4.569244    4.531481    5.647321
    4.100000    3.932815    4.113767    5.579641
    4.200000    3.958684    3.933509    5.009682
    4.300000    4.469508    4.090525    3.640088
    4.400000    3.602625    3.660984    3.015108
    4.500000    3.322730    3.252521    3.271070
    4.600000    3.535180    3.229825    3.355683
    4.700000    3.560670    3.556542    3.719752
    4.800000    4.151209    4.200370    4.503338
    4.900000    5.256623    5.287521    4.739380
    5.000000    5.921314    6.253331    3.799359
    5.100000    6.150434    5.867041    4.038103
    5.200000    5.960267    5.713254    5.042622
    5.300000    5.733702    5.527047    4.990567
    5.400000    5.768116    6.001881    4.344228
    5.500000    5.988772    6.364171    4.781843
    5.600000    6.399486    6.504940    4.566436
    5.700000    6.251856    6.518663    3.443117
    5.800000    5.650619    6.065159    2.843646
    5.900000    5.703964    6.159454    3.030909
    6.000000    5.745932    5.887362    3.307349
    6.100000    4.995592    5.109814    3.576478
    6.200000    5.190805    5.349453    3.740029
    6.300000    5.857912    6.119524    4.078861
    6.400000    5.904743    6.167776    4.833943
    6.500000    5.985431    6.054963    5.586573
    6.600000    6.086538    5.964151    6.176211
    6.700000    6.767930    6.932329    7.011091
    6.800000    7.326929    7.402501    7.293082
    6.900000    7.448551    7.199689    7.630237
    7.000000    7.813656    7.626580    7.209907
    7.100000    8.081208    8.241611    6.764057
    7.200000    8.116118    8.047082    7.224587
    7.300000    8.156969    7.630245    7.581379
    7.400000    7.714167    7.542661    7.053667
    7.500000    7.761856    7.559747    6.686586
    7.600000    8.104237    7.946036    6.856941
    7.700000    7.827600    7.859074    6.450641
    7.800000    7.290968    7.373333    6.322236
    7.900000    7.061798    7.037452    6.483433
    8.000000    6.648374    6.562692    6.249746
    8.100000    6.254773    6.187849    5.907559
    8.200000    6.414394    6.240434    5.697749
    8.300000    6.148078    5.933227    5.867010
    8.400000    5.178114    5.477671    5.827450
    8.500000    4.784800    5.135805    5.571970
    8.600000    4.803552    4.776479    5.050553
    8.700000    4.867193    4.636476    4.723883
    8.800000    4.338891    4.448613    4.573654
    8.900000    4.099723    4.129536    4.348601
    9.000000    4.003608    3.895521    4.238117
    9.100000    3.802803    3.688900    4.117980
    9.200000    3.824551    3.530433    4.141833
    9.300000    3.607425    3.399527    3.830524
    9.400000    3.519341    3.397592    3.388821
    9.500000    3.418310    3.400909    3.400109
    9.600000    3.283462    3.310401    3.531498
    9.700000    3.331164    3.236162    3.555891
    9.800000    3.041366    2.945611    3.266763
    9.900000    2.837796    2.764142    3.177499
   10.000000    2.764534    2.639768    3.127014
   10.100000    2.565792    2.528427    3.288105
   10.200000    2.509234    2.499487    3.252545
   10.300000    2.381653    2.394545    2.866539
   10.400000    2.372644    2.327249    2.656035
   10.500000    2.313702    2.316449    2.510561
   10.600000    2.172583    2.232723    2.416944
   10.700000    2.095349    2.102106    2.391955
   11.000000    1.908209    1.891617    2.382396
   11.500000    1.812425    1.852996    1.986201
   12.000000    1.550427    1.579517    1.741868
   12.500000    1.447652    1.425259    1.551511
   13.000000    1.245773    1.239623    1.233464
   13.500000    1.043214    1.069428    1.187390
   14.000000    1.004683    1.020840    0.934256
   14.500000    0.860808    0.844481    0.941874
   15.000000    0.795458    0.764937    0.846531
   15.500000    0.660719    0.666760    0.704784
   16.000000    0.651416    0.644552    0.654838
   16.500000    0.542568    0.548267    0.645826
   17.000000    0.475375    0.451913    0.529689
   17.500000    0.446237    0.465712    0.478686
   18.000000    0.427907    0.414869    0.417647
   18.500000    0.431262    0.435868    0.387264
   19.000000    0.372038    0.377255    0.407465
   19.500000    0.354616    0.351523    0.378342
   20.000000    0.316681    0.317678    0.328413
   20.500000    0.316182    0.320750    0.324154
   21.000000    0.274074    0.276460    0.275678
   21.500000    0.258500    0.259513    0.244766
   22.000000    0.221929    0.221973    0.232105
```

Every transition under 30 eV was moved up by the 0.426 eV that brings the gap to HSE06's, with its dipole kept, and ε₁ was found again. That takes the mean static permittivity from 7.10 to 6.44, with principal values from 6.12 to 6.97.

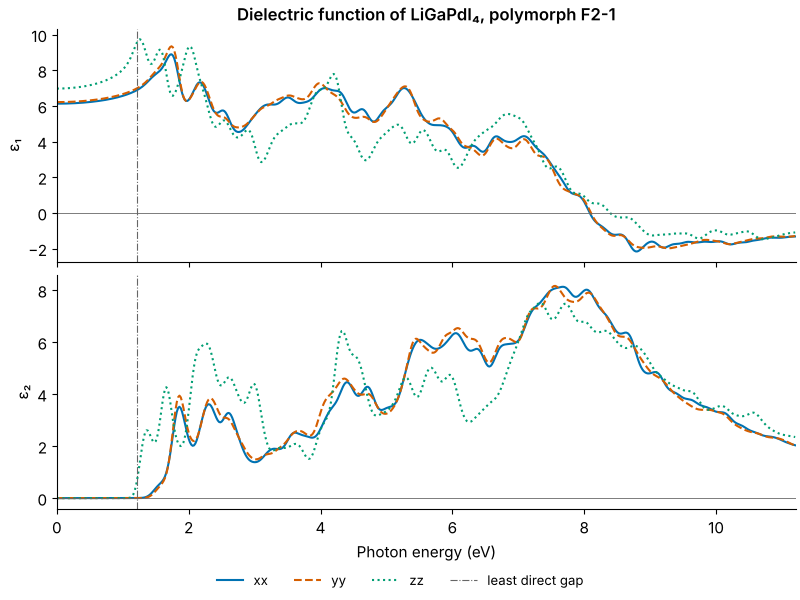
The real (top) and imaginary (bottom) diagonal parts of the dielectric tensor from independent transitions in r²SCAN+rVV10, moved up by 0.43 eV to HSE06's gap, smoothed by 0.05 eV.

The table gives the tensor that results, in the axes above, each value as a mean over 0.02 eV. The complex index is n + ik = √ε, the absorption coefficient is α = 4πk/λ, and the reflectance face on is |(√ε − 1)/(√ε + 1)|². In the table n, k and α are those of the mean of the tensor's diagonal, and R is the mean over its three principal polarisations.

| Energy (eV) | ε₁ xx | ε₁ yy | ε₁ zz | ε₁ xy | ε₁ xz | ε₁ yz | ε₂ xx | ε₂ yy | ε₂ zz | ε₂ xy | ε₂ xz | ε₂ yz | n | k | α (1/µm) | R (%) |
| --- | --- | --- | --- | --- | --- | --- | --- | --- | --- | --- | --- | --- | --- | --- | --- | --- |
| 0.0 | 6.12 | 6.21 | 6.97 | 0.00 | 0.00 | 0.00 | 0.00 | 0.00 | 0.00 | 0.00 | 0.00 | 0.00 | 2.537 | 0.000 | 0.00 | 18.9 |
| 0.3 | 6.16 | 6.24 | 7.03 | 0.00 | 0.00 | 0.00 | 0.00 | 0.00 | 0.00 | 0.00 | 0.00 | 0.00 | 2.545 | 0.000 | 0.00 | 19.0 |
| 0.4 | 6.18 | 6.27 | 7.08 | 0.00 | 0.00 | 0.00 | 0.00 | 0.00 | 0.00 | 0.00 | 0.00 | 0.00 | 2.552 | 0.000 | 0.00 | 19.1 |
| 0.5 | 6.22 | 6.31 | 7.15 | 0.00 | 0.00 | 0.00 | 0.00 | 0.00 | 0.00 | 0.00 | 0.00 | 0.00 | 2.561 | 0.000 | 0.00 | 19.2 |
| 0.6 | 6.26 | 6.35 | 7.25 | 0.00 | 0.00 | 0.00 | 0.00 | 0.00 | 0.00 | 0.00 | 0.00 | 0.00 | 2.573 | 0.000 | 0.00 | 19.3 |
| 0.7 | 6.31 | 6.41 | 7.36 | 0.00 | 0.00 | 0.00 | 0.00 | 0.00 | 0.00 | 0.00 | 0.00 | 0.00 | 2.587 | 0.000 | 0.00 | 19.5 |
| 0.8 | 6.38 | 6.47 | 7.52 | 0.00 | -0.01 | 0.00 | 0.00 | 0.00 | 0.00 | 0.00 | 0.00 | 0.00 | 2.606 | 0.000 | 0.00 | 19.8 |
| 0.9 | 6.46 | 6.56 | 7.72 | 0.00 | -0.01 | 0.00 | 0.00 | 0.00 | 0.00 | 0.00 | 0.00 | 0.00 | 2.629 | 0.000 | 0.00 | 20.1 |
| 1.0 | 6.56 | 6.66 | 8.01 | 0.00 | -0.01 | 0.00 | 0.00 | 0.00 | 0.00 | 0.00 | 0.00 | 0.00 | 2.660 | 0.000 | 0.00 | 20.5 |
| 1.1 | 6.69 | 6.78 | 8.49 | 0.00 | -0.02 | 0.00 | 0.00 | 0.00 | 0.00 | 0.00 | 0.00 | 0.00 | 2.706 | 0.000 | 0.00 | 21.1 |
| 1.2 | 6.85 | 6.95 | 9.49 | 0.00 | -0.05 | 0.00 | 0.00 | 0.00 | 0.00 | 0.00 | 0.00 | 0.00 | 2.786 | 0.000 | 0.00 | 22.1 |
| 1.3 | 7.07 | 7.17 | 9.89 | 0.00 | -0.05 | 0.00 | 0.01 | 0.00 | 2.32 | 0.00 | -0.07 | 0.00 | 2.839 | 0.136 | 1.80 | 23.0 |
| 1.4 | 7.44 | 7.51 | 8.12 | 0.00 | 0.01 | 0.00 | 0.08 | 0.03 | 2.66 | 0.00 | -0.10 | 0.00 | 2.778 | 0.166 | 2.36 | 22.6 |
| 1.5 | 7.80 | 7.96 | 8.71 | 0.00 | 0.09 | 0.00 | 0.40 | 0.27 | 1.83 | 0.00 | -0.09 | 0.00 | 2.859 | 0.146 | 2.21 | 23.4 |
| 1.6 | 8.06 | 8.32 | 9.51 | 0.00 | 0.11 | 0.00 | 0.61 | 0.55 | 3.81 | 0.00 | 0.03 | 0.00 | 2.951 | 0.281 | 4.56 | 25.0 |
| 1.7 | 8.92 | 9.31 | 6.54 | 0.00 | 0.03 | -0.01 | 1.19 | 1.14 | 4.37 | 0.00 | 0.02 | 0.00 | 2.899 | 0.385 | 6.63 | 25.2 |
| 1.8 | 8.74 | 9.25 | 6.70 | 0.00 | 0.04 | 0.00 | 3.35 | 3.70 | 2.19 | -0.01 | 0.05 | -0.01 | 2.917 | 0.528 | 9.64 | 25.1 |
| 1.9 | 6.41 | 6.38 | 7.96 | 0.01 | -0.04 | 0.00 | 3.50 | 3.93 | 1.83 | 0.00 | -0.01 | -0.01 | 2.692 | 0.574 | 11.05 | 23.2 |
| 2.0 | 6.21 | 6.26 | 9.70 | 0.00 | 0.06 | 0.01 | 2.15 | 2.36 | 3.18 | 0.00 | -0.02 | 0.00 | 2.758 | 0.465 | 9.42 | 22.7 |
| 2.1 | 7.11 | 6.95 | 8.57 | 0.00 | 0.02 | 0.00 | 1.90 | 2.06 | 5.69 | 0.00 | 0.08 | 0.01 | 2.805 | 0.573 | 12.19 | 24.2 |
| 2.2 | 7.44 | 7.54 | 7.08 | 0.00 | -0.11 | -0.01 | 3.07 | 2.98 | 5.77 | 0.01 | 0.00 | 0.00 | 2.802 | 0.703 | 15.68 | 25.3 |
| 2.3 | 6.38 | 6.66 | 5.76 | -0.01 | 0.05 | -0.01 | 3.77 | 3.93 | 6.11 | 0.00 | -0.15 | -0.01 | 2.650 | 0.869 | 20.26 | 24.9 |
| 2.4 | 5.46 | 5.52 | 4.60 | 0.00 | 0.13 | 0.00 | 3.20 | 3.69 | 4.85 | 0.00 | 0.01 | 0.00 | 2.418 | 0.809 | 19.68 | 21.8 |
| 2.5 | 5.86 | 5.42 | 5.24 | 0.00 | 0.07 | -0.01 | 2.77 | 3.01 | 4.13 | 0.00 | 0.04 | -0.01 | 2.442 | 0.677 | 17.16 | 20.7 |
| 2.6 | 5.41 | 5.19 | 5.01 | 0.00 | 0.06 | 0.00 | 3.48 | 3.16 | 4.82 | -0.01 | 0.10 | -0.02 | 2.414 | 0.791 | 20.84 | 21.5 |
| 2.7 | 4.52 | 4.76 | 4.18 | 0.01 | -0.04 | 0.02 | 2.80 | 2.60 | 4.30 | -0.01 | 0.11 | -0.01 | 2.238 | 0.723 | 19.79 | 18.9 |
| 2.8 | 4.53 | 4.80 | 4.26 | 0.01 | -0.13 | 0.01 | 2.01 | 2.15 | 3.64 | 0.01 | 0.03 | 0.01 | 2.208 | 0.589 | 16.73 | 17.2 |
| 2.9 | 4.99 | 5.02 | 4.89 | 0.00 | -0.05 | -0.01 | 1.46 | 1.66 | 3.75 | 0.00 | -0.09 | 0.00 | 2.284 | 0.501 | 14.73 | 17.5 |
| 3.0 | 5.47 | 5.45 | 3.82 | 0.01 | 0.01 | 0.01 | 1.36 | 1.47 | 4.75 | 0.00 | -0.07 | -0.01 | 2.285 | 0.553 | 16.80 | 19.0 |
| 3.1 | 5.93 | 5.90 | 2.58 | 0.00 | 0.09 | 0.01 | 1.47 | 1.56 | 3.18 | 0.00 | -0.03 | 0.00 | 2.239 | 0.462 | 14.52 | 17.7 |
| 3.2 | 6.11 | 5.98 | 3.39 | 0.00 | 0.03 | 0.00 | 1.80 | 1.71 | 1.87 | 0.01 | 0.06 | 0.01 | 2.305 | 0.389 | 12.62 | 16.7 |
| 3.3 | 6.05 | 6.28 | 4.31 | -0.01 | -0.08 | -0.01 | 1.93 | 1.75 | 1.83 | 0.00 | 0.01 | -0.01 | 2.386 | 0.385 | 12.87 | 17.8 |
| 3.4 | 6.21 | 6.41 | 4.55 | 0.00 | -0.03 | 0.01 | 1.84 | 1.99 | 1.95 | 0.00 | -0.15 | -0.01 | 2.425 | 0.397 | 13.68 | 18.4 |
| 3.5 | 6.58 | 6.63 | 4.87 | 0.00 | 0.16 | 0.01 | 2.21 | 2.21 | 1.92 | -0.01 | -0.13 | 0.01 | 2.491 | 0.424 | 15.06 | 19.3 |
| 3.6 | 6.24 | 6.51 | 5.06 | 0.01 | 0.21 | 0.00 | 2.59 | 2.57 | 2.11 | 0.00 | 0.06 | 0.00 | 2.485 | 0.488 | 17.79 | 19.7 |
| 3.7 | 6.14 | 6.37 | 4.96 | 0.00 | 0.07 | 0.00 | 2.42 | 2.61 | 2.01 | 0.00 | 0.11 | 0.00 | 2.460 | 0.477 | 17.89 | 19.3 |
| 3.8 | 6.22 | 6.40 | 5.44 | 0.00 | 0.06 | 0.00 | 2.39 | 2.40 | 1.41 | 0.00 | 0.07 | 0.00 | 2.488 | 0.415 | 16.00 | 19.3 |
| 3.9 | 6.50 | 7.04 | 6.64 | 0.01 | 0.07 | 0.01 | 2.27 | 2.43 | 1.73 | 0.00 | 0.13 | 0.00 | 2.626 | 0.408 | 16.11 | 21.1 |
| 4.0 | 6.97 | 7.37 | 6.93 | 0.01 | -0.05 | 0.00 | 2.63 | 3.35 | 2.74 | 0.00 | 0.14 | 0.01 | 2.716 | 0.535 | 21.70 | 22.9 |
| 4.1 | 7.01 | 6.89 | 7.05 | 0.00 | 0.00 | 0.00 | 3.22 | 3.90 | 2.98 | 0.01 | 0.04 | 0.00 | 2.714 | 0.620 | 25.78 | 23.5 |
| 4.2 | 6.82 | 6.66 | 8.16 | 0.00 | -0.02 | 0.01 | 3.54 | 4.10 | 4.28 | 0.00 | 0.18 | 0.01 | 2.780 | 0.715 | 30.44 | 24.8 |
| 4.3 | 6.88 | 6.37 | 6.54 | 0.00 | -0.22 | -0.01 | 4.02 | 4.53 | 6.78 | 0.00 | 0.06 | 0.02 | 2.734 | 0.935 | 40.75 | 26.3 |
| 4.4 | 6.12 | 5.61 | 4.37 | 0.00 | -0.09 | -0.02 | 4.61 | 4.61 | 5.95 | 0.00 | -0.10 | -0.01 | 2.524 | 1.002 | 44.68 | 25.0 |
| 4.5 | 5.50 | 5.31 | 4.25 | 0.00 | -0.02 | 0.00 | 4.09 | 4.20 | 5.46 | 0.00 | -0.04 | -0.01 | 2.431 | 0.942 | 42.98 | 23.4 |
| 4.6 | 5.87 | 5.36 | 3.25 | 0.00 | -0.03 | 0.00 | 3.84 | 3.93 | 5.28 | 0.00 | -0.04 | 0.00 | 2.380 | 0.915 | 42.64 | 23.0 |
| 4.7 | 5.66 | 5.40 | 2.81 | -0.01 | -0.01 | 0.00 | 4.44 | 4.06 | 4.00 | 0.01 | -0.08 | -0.01 | 2.329 | 0.894 | 42.60 | 21.9 |
| 4.8 | 4.94 | 5.01 | 3.54 | 0.00 | 0.08 | 0.01 | 3.90 | 3.86 | 3.12 | -0.01 | -0.06 | 0.00 | 2.267 | 0.799 | 38.89 | 19.8 |
| 4.9 | 5.49 | 5.28 | 4.20 | 0.00 | 0.07 | 0.00 | 3.30 | 3.30 | 3.22 | 0.00 | 0.05 | 0.01 | 2.340 | 0.699 | 34.72 | 19.6 |
| 5.0 | 5.90 | 5.83 | 4.50 | 0.00 | 0.02 | 0.00 | 3.49 | 3.21 | 3.31 | 0.00 | 0.03 | 0.00 | 2.426 | 0.688 | 34.86 | 20.6 |
| 5.1 | 6.22 | 6.40 | 4.83 | 0.01 | 0.04 | 0.00 | 3.51 | 3.43 | 3.60 | 0.01 | 0.05 | 0.00 | 2.511 | 0.699 | 36.15 | 21.7 |
| 5.2 | 6.90 | 6.93 | 5.06 | 0.00 | -0.04 | 0.00 | 3.92 | 3.95 | 4.20 | 0.01 | 0.06 | -0.01 | 2.624 | 0.767 | 40.42 | 23.6 |
| 5.3 | 7.05 | 7.20 | 4.28 | 0.00 | -0.03 | 0.01 | 5.00 | 4.94 | 4.83 | 0.01 | -0.05 | -0.01 | 2.653 | 0.928 | 49.84 | 25.5 |
| 5.4 | 6.51 | 6.53 | 3.71 | 0.00 | 0.10 | 0.01 | 5.81 | 6.18 | 4.07 | 0.01 | 0.00 | 0.00 | 2.580 | 1.037 | 56.76 | 25.5 |
| 5.5 | 5.69 | 5.37 | 4.58 | -0.02 | 0.02 | 0.01 | 6.15 | 6.03 | 3.80 | 0.01 | 0.11 | 0.00 | 2.517 | 1.058 | 58.98 | 25.2 |
| 5.6 | 5.13 | 5.14 | 4.65 | -0.02 | -0.03 | 0.00 | 5.99 | 5.76 | 4.84 | -0.01 | 0.06 | 0.01 | 2.491 | 1.110 | 63.02 | 25.7 |
| 5.7 | 4.90 | 5.11 | 3.71 | 0.00 | -0.03 | 0.00 | 5.75 | 5.52 | 5.10 | -0.01 | 0.03 | 0.00 | 2.419 | 1.128 | 65.19 | 25.4 |
| 5.8 | 4.93 | 5.40 | 3.34 | -0.01 | 0.02 | 0.00 | 5.74 | 5.78 | 4.45 | 0.00 | 0.03 | 0.00 | 2.405 | 1.107 | 65.09 | 24.9 |
| 5.9 | 4.87 | 4.99 | 3.70 | 0.00 | -0.03 | 0.01 | 5.95 | 6.34 | 4.59 | -0.01 | 0.10 | 0.01 | 2.422 | 1.161 | 69.43 | 25.7 |
| 6.0 | 4.61 | 4.69 | 2.84 | 0.00 | -0.10 | -0.01 | 6.31 | 6.36 | 4.83 | -0.01 | 0.02 | 0.01 | 2.360 | 1.235 | 75.13 | 26.3 |
| 6.1 | 3.88 | 4.10 | 2.39 | 0.00 | 0.00 | 0.00 | 6.35 | 6.63 | 3.74 | 0.00 | 0.01 | 0.00 | 2.238 | 1.246 | 77.01 | 25.2 |
| 6.2 | 3.58 | 3.69 | 3.07 | 0.00 | -0.08 | 0.00 | 5.78 | 6.19 | 2.91 | -0.01 | 0.06 | 0.00 | 2.178 | 1.139 | 71.59 | 23.1 |
| 6.3 | 3.84 | 3.67 | 3.92 | 0.01 | -0.09 | 0.01 | 5.62 | 6.13 | 2.94 | -0.01 | -0.02 | -0.01 | 2.237 | 1.094 | 69.87 | 23.3 |
| 6.4 | 3.56 | 3.23 | 4.30 | 0.00 | -0.07 | 0.01 | 5.83 | 6.02 | 3.25 | 0.01 | -0.03 | 0.00 | 2.230 | 1.129 | 73.20 | 24.0 |
| 6.5 | 3.34 | 3.22 | 4.61 | 0.00 | -0.02 | 0.00 | 5.17 | 5.27 | 3.48 | -0.01 | -0.06 | 0.01 | 2.199 | 1.055 | 69.50 | 22.9 |
| 6.6 | 4.20 | 4.05 | 4.80 | 0.01 | -0.03 | 0.00 | 5.01 | 5.19 | 3.72 | 0.00 | 0.00 | 0.00 | 2.315 | 1.003 | 67.09 | 22.9 |
| 6.7 | 4.31 | 4.21 | 5.24 | 0.00 | -0.05 | 0.00 | 5.80 | 5.98 | 3.95 | 0.01 | -0.03 | 0.00 | 2.403 | 1.091 | 74.08 | 24.9 |
| 6.8 | 3.99 | 3.77 | 5.57 | 0.00 | -0.05 | 0.00 | 5.91 | 6.17 | 4.65 | 0.00 | -0.08 | 0.00 | 2.406 | 1.159 | 79.87 | 26.0 |
| 6.9 | 3.95 | 3.57 | 5.52 | 0.00 | 0.04 | 0.00 | 5.95 | 6.12 | 5.39 | 0.00 | -0.12 | 0.00 | 2.409 | 1.207 | 84.44 | 26.6 |
| 7.0 | 4.16 | 3.84 | 5.36 | 0.00 | 0.13 | 0.01 | 5.98 | 5.89 | 5.98 | 0.00 | -0.05 | 0.00 | 2.438 | 1.220 | 86.58 | 26.8 |
| 7.1 | 4.37 | 4.27 | 5.04 | -0.01 | 0.12 | 0.00 | 6.57 | 6.65 | 6.83 | 0.01 | 0.07 | 0.01 | 2.515 | 1.328 | 95.58 | 28.8 |
| 7.2 | 4.00 | 3.62 | 4.18 | -0.01 | 0.02 | 0.00 | 7.24 | 7.36 | 7.24 | -0.01 | 0.14 | 0.01 | 2.470 | 1.473 | 107.48 | 30.5 |
| 7.3 | 3.54 | 3.15 | 3.64 | 0.00 | -0.12 | -0.02 | 7.41 | 7.23 | 7.52 | -0.01 | 0.08 | 0.01 | 2.408 | 1.534 | 113.52 | 31.1 |
| 7.4 | 3.27 | 3.20 | 2.59 | 0.01 | -0.08 | -0.01 | 7.74 | 7.50 | 7.43 | 0.00 | -0.07 | -0.01 | 2.362 | 1.599 | 119.95 | 31.9 |
| 7.5 | 2.72 | 2.69 | 2.47 | 0.00 | 0.02 | 0.00 | 8.02 | 8.14 | 6.77 | 0.00 | -0.02 | 0.00 | 2.314 | 1.652 | 125.55 | 32.4 |
| 7.6 | 2.17 | 1.71 | 2.69 | 0.01 | -0.04 | 0.00 | 8.08 | 8.16 | 7.04 | -0.01 | 0.01 | 0.00 | 2.265 | 1.713 | 131.98 | 33.4 |
| 7.7 | 1.64 | 1.28 | 2.05 | 0.01 | 0.00 | 0.00 | 8.18 | 7.69 | 7.59 | 0.00 | -0.09 | 0.00 | 2.197 | 1.780 | 138.93 | 34.4 |
| 7.8 | 1.04 | 1.16 | 1.16 | 0.00 | 0.12 | 0.00 | 7.83 | 7.55 | 7.24 | 0.00 | 0.01 | 0.00 | 2.091 | 1.803 | 142.54 | 34.7 |
| 7.9 | 1.05 | 1.02 | 1.10 | 0.00 | 0.03 | -0.01 | 7.70 | 7.53 | 6.71 | 0.00 | 0.12 | 0.01 | 2.055 | 1.780 | 142.49 | 34.2 |
| 8.0 | 0.69 | 0.78 | 0.97 | 0.01 | -0.08 | -0.01 | 8.03 | 7.83 | 6.85 | -0.01 | 0.11 | 0.00 | 2.053 | 1.844 | 149.52 | 35.4 |
| 8.1 | -0.18 | -0.01 | 0.51 | 0.00 | -0.18 | 0.00 | 7.95 | 7.94 | 6.56 | 0.01 | -0.02 | -0.01 | 1.949 | 1.920 | 157.67 | 36.9 |
| 8.2 | -0.62 | -0.62 | 0.56 | 0.00 | 0.00 | 0.00 | 7.40 | 7.50 | 6.33 | 0.00 | -0.16 | 0.00 | 1.851 | 1.911 | 158.86 | 37.1 |
| 8.3 | -0.82 | -0.93 | 0.41 | 0.00 | 0.06 | 0.01 | 7.14 | 7.13 | 6.46 | 0.00 | -0.01 | 0.00 | 1.799 | 1.920 | 161.48 | 37.5 |
| 8.4 | -1.20 | -1.29 | -0.07 | 0.01 | 0.02 | -0.01 | 6.79 | 6.72 | 6.35 | 0.00 | -0.02 | 0.01 | 1.706 | 1.940 | 165.17 | 38.5 |
| 8.5 | -1.23 | -1.26 | -0.24 | 0.00 | 0.07 | 0.00 | 6.31 | 6.21 | 5.98 | 0.01 | 0.03 | 0.00 | 1.631 | 1.890 | 162.84 | 37.9 |
| 8.6 | -1.19 | -1.25 | -0.27 | 0.00 | -0.04 | 0.00 | 6.35 | 6.23 | 5.75 | 0.00 | 0.12 | 0.00 | 1.624 | 1.882 | 164.01 | 37.7 |
| 8.7 | -1.87 | -1.69 | -0.24 | 0.00 | -0.12 | 0.00 | 6.34 | 6.08 | 5.82 | 0.00 | -0.04 | 0.00 | 1.572 | 1.934 | 170.50 | 39.3 |
| 8.8 | -2.27 | -1.93 | -0.63 | 0.00 | 0.01 | 0.00 | 5.40 | 5.59 | 5.87 | 0.00 | -0.07 | 0.00 | 1.456 | 1.931 | 172.26 | 40.6 |
| 8.9 | -1.87 | -1.96 | -1.03 | 0.00 | 0.04 | 0.00 | 4.83 | 5.21 | 5.64 | 0.00 | -0.02 | 0.00 | 1.388 | 1.883 | 169.82 | 40.2 |
| 9.0 | -1.57 | -1.94 | -1.29 | 0.00 | 0.03 | 0.00 | 4.77 | 4.85 | 5.19 | 0.00 | 0.05 | 0.00 | 1.340 | 1.842 | 168.03 | 39.6 |
| 9.1 | -1.70 | -1.84 | -1.24 | 0.01 | -0.09 | 0.00 | 4.91 | 4.68 | 4.79 | -0.01 | 0.06 | 0.00 | 1.315 | 1.823 | 168.18 | 39.5 |
| 9.2 | -2.03 | -1.95 | -1.21 | 0.00 | -0.10 | 0.00 | 4.50 | 4.52 | 4.61 | 0.00 | -0.10 | -0.01 | 1.252 | 1.816 | 169.31 | 40.2 |
| 9.3 | -1.80 | -2.00 | -1.20 | 0.00 | 0.07 | 0.01 | 4.11 | 4.20 | 4.38 | -0.01 | -0.10 | 0.00 | 1.200 | 1.762 | 166.11 | 39.7 |
| 9.4 | -1.74 | -1.91 | -1.14 | 0.01 | 0.06 | 0.00 | 4.05 | 3.94 | 4.28 | 0.00 | 0.03 | 0.00 | 1.182 | 1.730 | 164.82 | 39.2 |
| 9.5 | -1.68 | -1.84 | -1.16 | 0.00 | -0.01 | 0.00 | 3.83 | 3.74 | 4.13 | 0.01 | 0.00 | 0.00 | 1.149 | 1.697 | 163.42 | 38.9 |
| 9.6 | -1.59 | -1.75 | -1.16 | 0.00 | 0.02 | 0.00 | 3.82 | 3.58 | 4.14 | 0.00 | 0.01 | 0.00 | 1.146 | 1.678 | 163.23 | 38.4 |
| 9.7 | -1.69 | -1.63 | -1.45 | 0.00 | -0.04 | 0.00 | 3.66 | 3.42 | 3.96 | 0.00 | 0.01 | 0.00 | 1.100 | 1.673 | 164.52 | 39.1 |
| 9.8 | -1.60 | -1.51 | -1.40 | 0.01 | 0.00 | 0.00 | 3.53 | 3.39 | 3.47 | 0.01 | -0.05 | 0.00 | 1.066 | 1.624 | 161.31 | 38.3 |
| 9.9 | -1.64 | -1.52 | -1.05 | 0.00 | 0.05 | 0.00 | 3.47 | 3.41 | 3.37 | 0.00 | 0.01 | 0.00 | 1.070 | 1.597 | 160.20 | 37.4 |
| 10.0 | -1.60 | -1.58 | -0.95 | 0.00 | 0.00 | 0.00 | 3.29 | 3.32 | 3.48 | 0.00 | 0.07 | 0.00 | 1.063 | 1.583 | 160.48 | 37.2 |
| 10.1 | -1.59 | -1.65 | -1.10 | 0.00 | -0.10 | 0.00 | 3.32 | 3.28 | 3.59 | 0.00 | 0.03 | 0.00 | 1.060 | 1.603 | 164.08 | 37.9 |
| 10.2 | -1.80 | -1.79 | -1.27 | 0.00 | -0.08 | 0.00 | 3.15 | 3.04 | 3.34 | 0.00 | -0.10 | 0.00 | 0.987 | 1.610 | 166.45 | 39.8 |
| 10.3 | -1.70 | -1.69 | -1.14 | 0.00 | 0.06 | 0.00 | 2.86 | 2.79 | 3.18 | 0.00 | -0.11 | 0.00 | 0.949 | 1.552 | 162.01 | 39.0 |
| 10.4 | -1.66 | -1.61 | -1.07 | 0.00 | 0.11 | 0.00 | 2.80 | 2.67 | 3.13 | 0.00 | -0.01 | 0.00 | 0.939 | 1.526 | 160.84 | 38.6 |
| 10.5 | -1.61 | -1.51 | -1.00 | 0.00 | 0.07 | 0.00 | 2.60 | 2.55 | 3.24 | 0.01 | 0.08 | 0.00 | 0.934 | 1.498 | 159.43 | 38.1 |
| 10.6 | -1.53 | -1.43 | -1.32 | 0.00 | -0.02 | 0.00 | 2.54 | 2.51 | 3.32 | 0.00 | 0.09 | 0.00 | 0.923 | 1.510 | 162.21 | 38.6 |
| 10.7 | -1.47 | -1.44 | -1.51 | 0.00 | -0.07 | 0.00 | 2.40 | 2.43 | 2.95 | 0.00 | 0.03 | 0.00 | 0.869 | 1.493 | 161.89 | 39.3 |
| 10.8 | -1.38 | -1.34 | -1.42 | 0.00 | -0.04 | 0.00 | 2.38 | 2.33 | 2.70 | 0.00 | -0.03 | 0.00 | 0.850 | 1.451 | 158.82 | 38.5 |
| 10.9 | -1.39 | -1.31 | -1.33 | 0.00 | -0.01 | 0.00 | 2.33 | 2.33 | 2.55 | 0.00 | -0.03 | 0.00 | 0.839 | 1.431 | 158.12 | 38.2 |
| 11.0 | -1.40 | -1.33 | -1.22 | 0.00 | 0.01 | 0.00 | 2.22 | 2.26 | 2.43 | 0.00 | -0.01 | 0.00 | 0.817 | 1.409 | 157.07 | 38.2 |
| 11.1 | -1.34 | -1.35 | -1.14 | 0.00 | 0.01 | 0.00 | 2.11 | 2.14 | 2.40 | 0.00 | 0.01 | 0.00 | 0.802 | 1.385 | 155.80 | 38.0 |
| 11.2 | -1.32 | -1.28 | -1.08 | 0.00 | -0.02 | 0.00 | 2.01 | 2.00 | 2.34 | 0.00 | 0.04 | 0.00 | 0.780 | 1.355 | 153.76 | 37.8 |
| 11.5 | -1.05 | -1.03 | -1.18 | 0.00 | 0.01 | 0.00 | 1.93 | 1.93 | 2.22 | 0.00 | -0.03 | 0.00 | 0.779 | 1.301 | 151.62 | 35.9 |
| 12.0 | -0.94 | -0.93 | -1.04 | 0.00 | -0.02 | 0.00 | 1.73 | 1.81 | 1.85 | 0.00 | -0.03 | 0.00 | 0.731 | 1.227 | 149.25 | 35.0 |
| 12.5 | -0.74 | -0.79 | -0.82 | 0.00 | -0.01 | 0.00 | 1.57 | 1.59 | 1.76 | 0.00 | -0.01 | 0.00 | 0.719 | 1.141 | 144.58 | 32.5 |
| 13.0 | -0.87 | -0.86 | -0.85 | 0.00 | 0.03 | 0.00 | 1.37 | 1.38 | 1.53 | 0.00 | -0.01 | 0.00 | 0.634 | 1.124 | 148.16 | 35.6 |
| 13.5 | -0.71 | -0.75 | -0.75 | 0.00 | 0.01 | 0.00 | 1.25 | 1.19 | 1.20 | 0.00 | 0.02 | 0.00 | 0.585 | 1.038 | 142.04 | 34.9 |
| 14.0 | -0.54 | -0.56 | -0.55 | 0.00 | 0.01 | 0.00 | 1.07 | 1.09 | 1.26 | 0.00 | -0.01 | 0.00 | 0.597 | 0.953 | 135.25 | 31.0 |
| 14.5 | -0.55 | -0.59 | -0.46 | 0.00 | 0.01 | 0.00 | 1.01 | 0.99 | 0.96 | 0.00 | -0.01 | 0.00 | 0.542 | 0.908 | 133.42 | 32.3 |
| 15.0 | -0.45 | -0.43 | -0.49 | 0.00 | 0.01 | 0.00 | 0.86 | 0.85 | 0.90 | 0.00 | 0.01 | 0.00 | 0.513 | 0.849 | 129.13 | 31.9 |
| 15.5 | -0.40 | -0.42 | -0.39 | 0.00 | 0.01 | 0.00 | 0.77 | 0.71 | 0.82 | 0.00 | -0.01 | 0.00 | 0.481 | 0.797 | 125.27 | 32.1 |
| 16.0 | -0.29 | -0.29 | -0.29 | 0.00 | 0.01 | 0.00 | 0.64 | 0.65 | 0.70 | 0.00 | 0.01 | 0.00 | 0.466 | 0.712 | 115.53 | 29.9 |
| 16.5 | -0.24 | -0.25 | -0.23 | 0.00 | -0.01 | 0.00 | 0.63 | 0.62 | 0.65 | 0.00 | 0.00 | 0.00 | 0.468 | 0.677 | 113.29 | 28.4 |
| 17.0 | -0.17 | -0.16 | -0.16 | 0.00 | 0.00 | 0.00 | 0.53 | 0.53 | 0.65 | 0.00 | 0.00 | 0.00 | 0.462 | 0.614 | 105.77 | 26.6 |
| 17.5 | -0.09 | -0.07 | -0.13 | 0.00 | -0.01 | 0.00 | 0.46 | 0.45 | 0.51 | 0.00 | -0.01 | 0.00 | 0.439 | 0.539 | 95.65 | 25.7 |
| 18.0 | 0.00 | -0.02 | -0.05 | 0.00 | 0.02 | 0.00 | 0.45 | 0.46 | 0.47 | 0.00 | 0.00 | 0.00 | 0.467 | 0.491 | 89.64 | 22.0 |
| 18.5 | 0.04 | 0.07 | -0.01 | 0.00 | -0.01 | 0.00 | 0.42 | 0.42 | 0.41 | 0.00 | 0.01 | 0.00 | 0.475 | 0.436 | 81.80 | 19.8 |
| 19.0 | 0.13 | 0.13 | 0.10 | 0.00 | 0.00 | 0.00 | 0.45 | 0.45 | 0.40 | 0.00 | 0.00 | 0.00 | 0.533 | 0.407 | 78.29 | 15.3 |
| 19.5 | 0.07 | 0.08 | 0.08 | 0.00 | 0.00 | 0.00 | 0.36 | 0.36 | 0.39 | 0.00 | 0.00 | 0.00 | 0.476 | 0.390 | 77.04 | 18.3 |
| 20.0 | 0.16 | 0.16 | 0.15 | 0.00 | 0.00 | 0.00 | 0.37 | 0.37 | 0.39 | 0.00 | 0.00 | 0.00 | 0.532 | 0.356 | 72.19 | 14.0 |
| 20.5 | 0.15 | 0.15 | 0.14 | 0.00 | 0.00 | 0.00 | 0.31 | 0.31 | 0.32 | 0.00 | -0.01 | 0.00 | 0.499 | 0.316 | 65.68 | 14.9 |
| 21.0 | 0.18 | 0.18 | 0.14 | 0.00 | 0.00 | 0.00 | 0.31 | 0.32 | 0.31 | 0.00 | 0.00 | 0.00 | 0.514 | 0.307 | 65.42 | 13.9 |
| 21.5 | 0.19 | 0.19 | 0.18 | 0.00 | 0.00 | 0.00 | 0.26 | 0.27 | 0.27 | 0.00 | 0.00 | 0.00 | 0.505 | 0.262 | 57.05 | 13.4 |
| 22.0 | 0.22 | 0.22 | 0.21 | 0.00 | 0.00 | 0.00 | 0.25 | 0.25 | 0.24 | 0.00 | 0.00 | 0.00 | 0.524 | 0.236 | 52.65 | 11.9 |
| 22.5 | 0.24 | 0.24 | 0.24 | 0.00 | 0.00 | 0.00 | 0.21 | 0.21 | 0.23 | 0.00 | 0.00 | 0.00 | 0.530 | 0.204 | 46.55 | 11.0 |

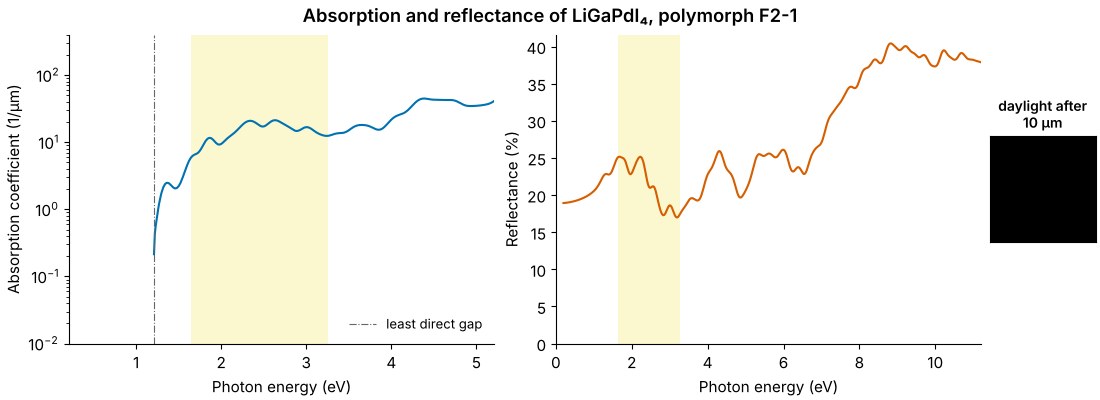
The absorption coefficient of the mean permittivity (left), and the reflectance face on as a mean over polarisations, smoothed by 0.05 eV (middle), moved up by 0.43 eV to HSE06's gap. Yellow marks the visible range. The square is the colour of daylight after 10 µm of the crystal, with no loss to reflection.

Daylight that has passed 10 µm of the crystal has the CIELAB coordinates L* 0, a* 0, b* 0, which is black. With no shift it has L* 0, a* 0, b* 0, which is black. Daylight and the eye are the CIE's standards, D65 and the observer of 1931.

These are the most prominent peaks of the mean ε₂ between bands below 11 eV, after smoothing by 0.1 eV. The shares are those of the transitions within 0.25 eV of each, by the shells on which they start and end.

| Energy (eV) | ε₂ | Largest shares |
| --- | --- | --- |
| 2.30 | 4.12 | I p → Ga s 17%, I p → I p 16% and Pd d → Ga s 15% |
| 4.38 | 4.85 | I p → I p 15%, Pd d → I p 13% and I p → Pd d 10% |
| 5.98 | 5.65 | I p → I p 15%, I p → Ga p 11% and Pd d → I p 10% |
| 7.64 | 7.73 | I p → I d 18%, I p → I p 13% and Pd d → I d 8% |


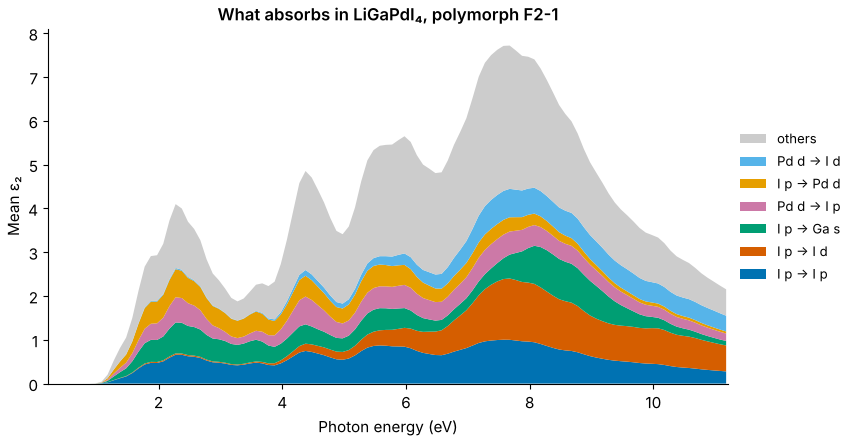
The mean ε₂, moved up by 0.43 eV to HSE06's gap, smoothed by 0.1 eV and split by the shells on which its transitions start and end. The shares are those at the coarser mesh's points, by the states' weights in the atoms' spheres.

#### Energy loss and films

A fast electron loses energy in proportion to −Im(1/ε), which peaks at a plasmon, where ε₁ passes through zero. A peak at which ε₁ stays far from zero comes from transitions between bands, and the main plasmon can lie above the range shown. Local fields, which are left out, move such peaks, and transitions above 30 eV count here only by their static part.

A free-standing film of thickness d passes the share |(1 − r²) e^(iδ) / (1 − r² e^(2iδ))|² of the light, with r = (√ε − 1)/(√ε + 1) and δ = 2π √ε d/λ. The table gives it in %, for the mean permittivity.

| Wavelength (nm) | 50 nm | 200 nm | 1000 nm |
| --- | --- | --- | --- |
| 193 | 1.9 | 0.0 | 0.0 |
| 248 | 12.8 | 0.1 | 0.0 |
| 355 | 31.6 | 3.5 | 0.0 |
| 405 | 29.9 | 3.1 | 0.0 |
| 486 | 22.8 | 1.6 | 0.0 |
| 589 | 25.3 | 5.3 | 0.0 |
| 656 | 27.5 | 6.4 | 0.0 |
| 1064 | 57.0 | 98.3 | 71.9 |
| 1550 | 76.1 | 52.5 | 49.6 |
| 2500 | 89.5 | 48.0 | 97.4 |

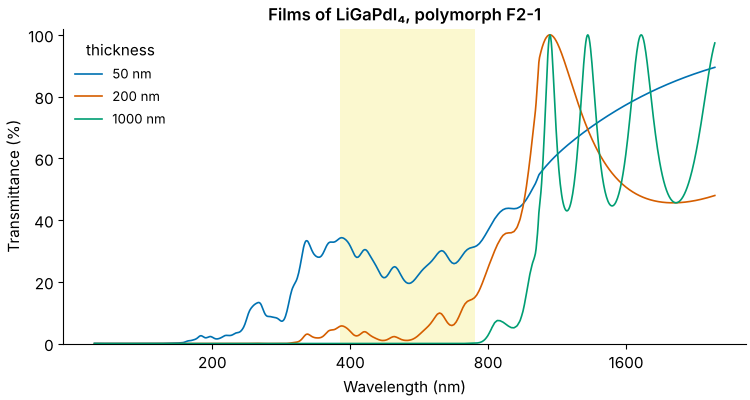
The transmittance of free-standing films of fine grains, with their interference fringes, moved up by 0.43 eV to HSE06's gap. Yellow marks the visible range.

#### Refractive index

Under the gap the principal indices are the roots of the tensor's eigenvalues, and the birefringence is the greatest less the least. The lattice's part, which lowers the index in the infrared, is left out.

| Wavelength (nm) | Least | Middle | Greatest | Mean | Birefringence |
| --- | --- | --- | --- | --- | --- |
| 1550 | 2.526 | 2.544 | 2.742 | 2.604 | 0.216 |
| 2500 | 2.493 | 2.511 | 2.674 | 2.559 | 0.181 |
| 5000 | 2.479 | 2.497 | 2.648 | 2.541 | 0.169 |

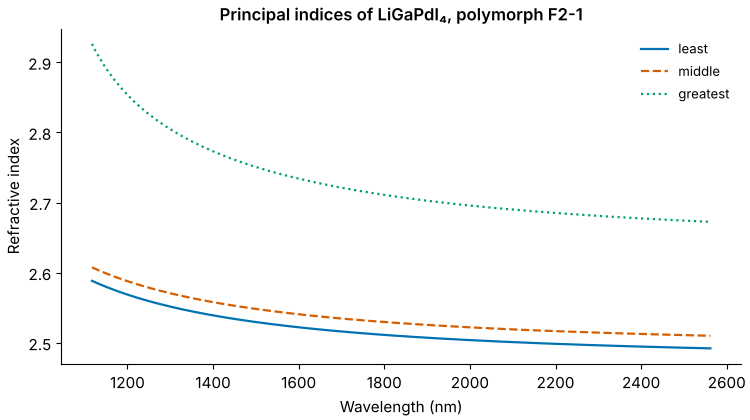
The three principal refractive indices where the crystal doesn't absorb by direct transitions, moved up by 0.43 eV to HSE06's gap. The lattice's part is left out.

Up to 0.91 eV the mean permittivity fits Sellmeier's form n² = 4.8243 + 1.6123 λ²/(λ² − 0.43215), with λ in µm, and misses by 3.7e-04 as a root mean square. From it come the group index, n − λ dn/dλ, and the dispersion of the group velocity, λ³/(2πc²) d²n/dλ². The lattice's part, which turns the dispersion negative in the infrared, is left out.

| Wavelength (nm) | Index | Group index | Dispersion (fs²/mm) |
| --- | --- | --- | --- |
| 1550 | 2.606 | 2.771 | 1732 |
| 2500 | 2.561 | 2.611 | 729 |

#### Excitons

The band structure's run gave the edges' curvatures along x, y and z, as inverse masses in units of the free electron's: 0.777, 0.693, 1.848 for holes and 1.113, 1.228, 1.911 for electrons. Their means are 1.106 and 1.417, so the reduced mass is μ = 1/(1.106 + 1.417) = 0.396. With the electronic permittivity ε = 6.44, the hydrogen model binds an exciton by 13.606 eV × μ/ε² = 130 meV, at a radius of 0.529 Å × ε/μ = 8.6 Å. The model leaves out the masses' anisotropy, and the lattice's own screening, which would lower the binding. kT at 300 K is 25.9 meV.

#### As a solar absorber

A film of thickness d with a mirror behind it absorbs the share 1 − exp(−2αd) of each energy in the standard spectrum AM1.5G (ASTM G173, 1000 W/m²), which gives its short-circuit current J. Its dark current is taken as the emission of a perfect absorber with its gap of 1.2099 eV, without spin–orbit coupling, at 300 K: J₀ = 2πq (kT)³ (x² + 2x + 2) exp(−x)/(h³c²) = 2.96e-15 mA/cm², with q the electron's charge and x the gap over kT. So a weak edge lowers the current, and isn't allowed to raise the open-circuit voltage, V = kT ln(J/J₀ + 1)/q. The efficiency is the greatest power on the diode's curve, J × V × the fill factor, over the sunlight's. All the sunlight above the gap would give 39.5 mA/cm² and 33.3%, which is Shockley and Queisser's limit. Defects, reflection and transport are left out.

| Thickness (nm) | J (mA/cm²) | Share of the light above the gap (%) | V (V) | Fill factor | Efficiency (%) |
| --- | --- | --- | --- | --- | --- |
| 50 | 20.33 | 51 | 0.943 | 0.877 | 16.8 |
| 100 | 27.28 | 69 | 0.950 | 0.877 | 22.7 |
| 200 | 32.50 | 82 | 0.955 | 0.878 | 27.2 |
| 500 | 36.93 | 93 | 0.958 | 0.878 | 31.1 |
| 1000 | 38.57 | 98 | 0.959 | 0.878 | 32.5 |
| 2000 | 39.22 | 99 | 0.960 | 0.878 | 33.0 |
| 5000 | 39.47 | 100 | 0.960 | 0.878 | 33.3 |

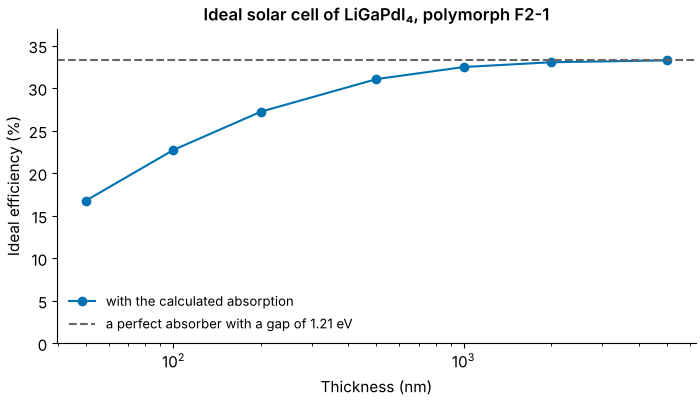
An ideal solar cell's efficiency against the film's thickness, with two passes of the light and a perfect absorber's dark current.

#### Error bars

Each value was found again from the coarser mesh's spectrum, and with the gap raised by its own error bar. Its error bar is the root of the sum of the two changes' squares. That covers the sampling of the Brillouin zone alone, and not along a₃, where both meshes have the same count. The last column has each value with r²SCAN+rVV10's own gap, and so shows how much it hangs on the functional. Neither covers excitons, local fields or the lattice's motion.

|  | Finer mesh | Coarser mesh | Gap raised by its error bar | ± | With no shift |
| --- | --- | --- | --- | --- | --- |
| Mean electronic permittivity after the shift | 6.436 | 6.698 | 6.399 | 0.265 | 7.098 |
| Least principal permittivity | 6.125 | 6.392 | 6.093 | 0.269 | 6.679 |
| Greatest principal permittivity | 6.971 | 7.216 | 6.924 | 0.249 | 7.834 |
| Mean index at 1550 nm | 2.6038 | 2.6687 | 2.5936 | 0.0657 | – |
| Birefringence at 1550 nm without local fields | 0.2162 | 0.2271 | 0.2104 | 0.0123 | – |
| Energy at which absorption first reaches 1 per µm (eV) | 1.258 | 1.223 | 1.286 | 0.045 | 0.860 |
| Absorption 0.5 eV above the least direct gap (1/µm) | 6.73 | 6.53 | 6.84 | 0.23 | 4.96 |
| Absorption 1 eV above the least direct gap (1/µm) | 16.17 | 18.12 | 16.39 | 1.96 | 12.86 |
| Ideal solar efficiency of a 500 nm film (%) | 31.07 | 32.34 | 31.13 | 1.28 | 23.58 |
| Ideal solar efficiency of a 2 µm film (%) | 33.05 | 33.25 | 32.94 | 0.23 | 25.24 |
| Solar limit of a perfect absorber with the same gap (%) | 33.30 | 33.30 | 33.12 | 0.18 | 25.66 |
| Reflectance at 589 nm (%) | 24.30 | 23.68 | 23.87 | 0.75 | 21.60 |

The error bar of HSE06's gaps is the 0.0287 eV between its two meshes, and covers the mesh alone.

#### Limits

The shift rests on HSE06. Another hybrid can give another gap, which the error bars don't cover.

Local fields differ between the axes, so they can change the birefringence by far more than its error bar here. A self-consistent response to a field includes them, and this spectrum doesn't.

Gaussians at a few k-points give the absorption just above the edge as separate bumps, and what they spill under the least direct gap is cut from ε₂ but kept in ε₁. So the onset and any thin film's efficiency are rough.



Further known sources of error: the limited number of empty bands.

## Carrier masses of LiGaPdI4 (F2-1)

The bands are VASP's, in r²SCAN, with a Hubbard U where the polymorph has one.

The values are those of state F2-1, which stands for the polymorph.

### The bands

The cell, in Å, is the one relaxed in r²SCAN+rVV10, with 56 atoms. Tensors below are in its Cartesian frame, directions in square brackets are the nearest short multiples of its vectors, within 8°, and k-points are fractions of its reciprocal vectors.

```
    8.4448    -0.0012    -0.0030
   -0.0030     8.4452     0.0039
   -0.0564    -0.0074    24.1718
```

The density was found in r²SCAN without spin–orbit coupling, in VASP, with plane waves to 500 eV on a 3×3×2 mesh. rVV10, which serves the forces, is left out.

VASP printed these iterations, with the energy, its change and the residuals:

```
       N       E                     dE             d eps       ncg     rms          rms(c)
DAV:   1    -0.112163336567E+04   -0.11216E+04   -0.14365E+01  8145   0.140E+01    0.852E+00
DAV:   2    -0.112144526650E+04    0.18810E+00   -0.19891E+00  8730   0.116E+01    0.777E+00
DAV:   3    -0.112146267586E+04   -0.17409E-01   -0.51986E-01  8925   0.341E+00    0.616E+00
DAV:   4    -0.112148197118E+04   -0.19295E-01   -0.17399E-01 10380   0.220E+00    0.550E+00
DAV:   5    -0.112148553303E+04   -0.35619E-02   -0.66377E-02 10035   0.156E+00    0.387E+00
DAV:   6    -0.112148148583E+04    0.40472E-02   -0.68328E-02 10320   0.178E+00    0.191E+00
DAV:   7    -0.112147971019E+04    0.17756E-02   -0.27634E-02  9555   0.815E-01    0.150E+00
DAV:   8    -0.112147677214E+04    0.29380E-02   -0.15164E-02 10080   0.754E-01    0.306E-01
DAV:   9    -0.112147728728E+04   -0.51514E-03   -0.44115E-03  8955   0.494E-01    0.599E-01
DAV:  10    -0.112147722358E+04    0.63706E-04   -0.16786E-03  8220   0.944E-02    0.543E-01
DAV:  11    -0.112147715726E+04    0.66323E-04   -0.18131E-04  5250   0.615E-02    0.512E-01
DAV:  12    -0.112147641102E+04    0.74624E-03   -0.44467E-04  6480   0.165E-01    0.127E-01
DAV:  13    -0.112147663926E+04   -0.22825E-03   -0.17724E-04  4770   0.109E-01    0.162E-01
DAV:  14    -0.112147644554E+04    0.19373E-03   -0.36856E-04  6135   0.720E-02    0.137E-01
DAV:  15    -0.112147644765E+04   -0.21172E-05   -0.65918E-05  4425   0.357E-02
   1 F= -.11214764E+04 E0= -.11214764E+04  d E =-.666684E-37
```

Transport needs the bands' slopes within a few kT of each edge, which a uniform mesh smooths over where a valley is narrow. So the levels were found on a 6×6×2 mesh, and its spacing was then halved, up to three times, wherever a band bends sharply near an edge. That gave 193 distinct k-points, 40 of them on the uniform mesh. 29 valence and 8 conduction bands come within 1.2 eV of the edges, and BoltzTraP2 fitted each by a Fourier series that reaches 187 Å in real space. The density, the levels and the fit took 16754 s on 60 CPUs (Intel Xeon).

These are the levels in eV that VASP returned at the 160 k-points that come nearest to either edge, with the nearest first. V1 is the highest valence level and C1 the lowest conduction level.

| k | V3 | V2 | V1 | C1 | C2 | C3 |
| --- | --- | --- | --- | --- | --- | --- |
| (0, 0, 0) | 3.0127 | 3.1796 | 3.3050 | 4.1015 | 4.3932 | 4.4209 |
| (0, 0.083, 0) | 3.0215 | 3.1659 | 3.2951 | 4.1189 | 4.4031 | 4.4256 |
| (0.083, 0, 0) | 3.0225 | 3.1581 | 3.2939 | 4.1173 | 4.4000 | 4.4315 |
| (0.083, −0.083, 0) | 3.0249 | 3.1437 | 3.2836 | 4.1360 | 4.4107 | 4.4374 |
| (0.083, 0.083, 0) | 3.0248 | 3.1439 | 3.2835 | 4.1359 | 4.4106 | 4.4375 |
| (0, 0, 0.25) | 3.0983 | 3.1687 | 3.2764 | 4.1317 | 4.3090 | 4.4885 |
| (0, 0.167, 0) | 3.0444 | 3.1347 | 3.2695 | 4.1627 | 4.4295 | 4.4383 |
| (0, 0.083, −0.25) | 3.1006 | 3.1546 | 3.2683 | 4.1479 | 4.3199 | 4.4908 |
| (0, 0.083, 0.25) | 3.1007 | 3.1547 | 3.2682 | 4.1479 | 4.3198 | 4.4910 |
| (0.083, 0, −0.25) | 3.0922 | 3.1466 | 3.2679 | 4.1490 | 4.3148 | 4.5011 |
| (0.167, 0, 0) | 3.0374 | 3.1095 | 3.2655 | 4.1574 | 4.4199 | 4.4566 |
| (0.083, 0, 0.25) | 3.0989 | 3.1510 | 3.2653 | 4.1442 | 4.3245 | 4.4880 |
| (0.083, 0.083, −0.25) | 3.0905 | 3.1331 | 3.2589 | 4.1661 | 4.3268 | 4.5046 |
| (0.083, −0.083, −0.25) | 3.0909 | 3.1330 | 3.2589 | 4.1662 | 4.3267 | 4.5048 |
| (0.083, −0.167, 0) | 3.0408 | 3.1117 | 3.2567 | 4.1833 | 4.4385 | 4.4537 |
| (0.083, 0.167, 0) | 3.0405 | 3.1121 | 3.2566 | 4.1832 | 4.4384 | 4.4539 |
| (0.083, −0.083, 0.25) | 3.0968 | 3.1365 | 3.2566 | 4.1619 | 4.3358 | 4.4933 |
| (0.083, 0.083, 0.25) | 3.0969 | 3.1368 | 3.2565 | 4.1618 | 4.3357 | 4.4935 |
| (0.167, −0.083, 0) | 3.0355 | 3.0929 | 3.2542 | 4.1796 | 4.4325 | 4.4658 |
| (0.167, 0.083, 0) | 3.0356 | 3.0933 | 3.2541 | 4.1795 | 4.4324 | 4.4659 |
| (0, 0.167, −0.25) | 3.1078 | 3.1240 | 3.2482 | 4.1890 | 4.3478 | 4.5009 |
| (0, 0.167, 0.25) | 3.1080 | 3.1238 | 3.2481 | 4.1890 | 4.3477 | 4.5011 |
| (0.167, 0, −0.25) | 3.0908 | 3.0994 | 3.2460 | 4.1886 | 4.3391 | 4.5192 |
| (0, 0, 0.375) | 3.1501 | 3.1546 | 3.2433 | 4.1663 | 4.2588 | 4.5203 |
| (0.042, 0, −0.375) | 3.1473 | 3.1485 | 3.2418 | 4.1716 | 4.2594 | 4.5257 |
| (0, 0.042, −0.375) | 3.1479 | 3.1524 | 3.2416 | 4.1701 | 4.2620 | 4.5196 |
| (0, 0.042, 0.375) | 3.1484 | 3.1522 | 3.2415 | 4.1701 | 4.2619 | 4.5198 |
| (0.167, 0, 0.25) | 3.1050 | 3.1065 | 3.2403 | 4.1806 | 4.3551 | 4.5018 |
| (0.042, 0, 0.375) | 3.1486 | 3.1521 | 3.2402 | 4.1681 | 4.2642 | 4.5169 |
| (0.042, 0.042, −0.375) | 3.1435 | 3.1480 | 3.2400 | 4.1754 | 4.2627 | 4.5249 |
| (0.042, −0.042, −0.375) | 3.1441 | 3.1476 | 3.2399 | 4.1755 | 4.2627 | 4.5252 |
| (0.042, 0.042, 0.375) | 3.1457 | 3.1506 | 3.2384 | 4.1721 | 4.2673 | 4.5170 |
| (0.042, −0.042, 0.375) | 3.1454 | 3.1507 | 3.2384 | 4.1721 | 4.2673 | 4.5169 |
| (0, 0.083, 0.375) | 3.1388 | 3.1505 | 3.2370 | 4.1812 | 4.2710 | 4.5189 |
| (0, 0.083, −0.375) | 3.1385 | 3.1506 | 3.2370 | 4.1811 | 4.2711 | 4.5186 |
| (0.083, 0.167, −0.25) | 3.0920 | 3.1078 | 3.2369 | 4.2098 | 4.3578 | 4.5171 |
| (0.083, −0.167, −0.25) | 3.0928 | 3.1071 | 3.2368 | 4.2100 | 4.3577 | 4.5173 |
| (0.083, 0, −0.375) | 3.1329 | 3.1426 | 3.2368 | 4.1835 | 4.2660 | 4.5313 |
| (0, 0.25, 0) | 3.0713 | 3.0984 | 3.2360 | 4.2173 | 4.4562 | 4.4639 |
| (0.167, 0.083, −0.25) | 3.0786 | 3.0907 | 3.2356 | 4.2088 | 4.3535 | 4.5277 |
| (0.167, −0.083, −0.25) | 3.0792 | 3.0905 | 3.2355 | 4.2089 | 4.3535 | 4.5278 |
| (0.083, −0.167, 0.25) | 3.0966 | 3.1094 | 3.2353 | 4.2067 | 4.3651 | 4.5091 |
| (0.083, 0.167, 0.25) | 3.0967 | 3.1099 | 3.2351 | 4.2066 | 4.3650 | 4.5093 |
| (0.083, 0.042, −0.375) | 3.1292 | 3.1417 | 3.2347 | 4.1875 | 4.2694 | 4.5310 |
| (0.083, −0.042, −0.375) | 3.1295 | 3.1416 | 3.2347 | 4.1875 | 4.2694 | 4.5314 |
| (0.042, −0.083, 0.375) | 3.1351 | 3.1491 | 3.2338 | 4.1835 | 4.2765 | 4.5173 |
| (0.042, 0.083, 0.375) | 3.1353 | 3.1491 | 3.2337 | 4.1834 | 4.2764 | 4.5175 |
| (0.083, 0, 0.375) | 3.1385 | 3.1483 | 3.2331 | 4.1769 | 4.2750 | 4.5166 |
| (0.083, −0.042, 0.375) | 3.1345 | 3.1472 | 3.2312 | 4.1811 | 4.2783 | 4.5174 |
| (0.083, 0.042, 0.375) | 3.1347 | 3.1472 | 3.2311 | 4.1811 | 4.2782 | 4.5175 |
| (0, 0.125, −0.375) | 3.1226 | 3.1510 | 3.2307 | 4.1980 | 4.2852 | 4.5192 |
| (0, 0.125, 0.375) | 3.1228 | 3.1510 | 3.2306 | 4.1981 | 4.2851 | 4.5194 |
| (0.167, −0.083, 0.25) | 3.0887 | 3.1018 | 3.2301 | 4.2017 | 4.3684 | 4.5119 |
| (0.167, 0.083, 0.25) | 3.0892 | 3.1021 | 3.2300 | 4.2016 | 4.3683 | 4.5121 |
| (0.042, −0.125, 0.375) | 3.1190 | 3.1490 | 3.2274 | 4.2009 | 4.2906 | 4.5195 |
| (0.25, 0, 0) | 3.0544 | 3.0607 | 3.2273 | 4.2078 | 4.4475 | 4.4857 |
| (0.042, 0.125, 0.375) | 3.1193 | 3.1491 | 3.2272 | 4.2009 | 4.2905 | 4.5197 |
| (0.167, −0.167, 0) | 3.0416 | 3.0583 | 3.2252 | 4.2359 | 4.4661 | 4.4906 |
| (0.167, 0.167, 0) | 3.0411 | 3.0597 | 3.2251 | 4.2357 | 4.4660 | 4.4907 |
| (0.125, 0, 0.375) | 3.1189 | 3.1474 | 3.2237 | 4.1915 | 4.2902 | 4.5198 |
| (0.125, 0.042, 0.375) | 3.1155 | 3.1458 | 3.2215 | 4.1960 | 4.2936 | 4.5216 |
| (0.125, −0.042, 0.375) | 3.1152 | 3.1457 | 3.2215 | 4.1961 | 4.2936 | 4.5215 |
| (0, 0.25, −0.25) | 3.0833 | 3.1230 | 3.2214 | 4.2402 | 4.3828 | 4.5208 |
| (0, 0.25, 0.25) | 3.0830 | 3.1232 | 3.2213 | 4.2402 | 4.3826 | 4.5209 |
| (0.083, 0.25, 0) | 3.0651 | 3.0791 | 3.2211 | 4.2417 | 4.4706 | 4.4804 |
| (0.083, −0.25, 0) | 3.0658 | 3.0780 | 3.2211 | 4.2419 | 4.4707 | 4.4802 |
| (0.25, 0, −0.25) | 3.0456 | 3.0985 | 3.2152 | 4.2371 | 4.3729 | 4.5416 |
| (0.25, −0.083, 0) | 3.0427 | 3.0519 | 3.2147 | 4.2340 | 4.4629 | 4.4992 |
| (0.25, 0.083, 0) | 3.0428 | 3.0523 | 3.2146 | 4.2339 | 4.4629 | 4.4993 |
| (0.167, 0.167, −0.25) | 3.0461 | 3.0881 | 3.2103 | 4.2607 | 4.3915 | 4.5507 |
| (0.167, −0.167, −0.25) | 3.0461 | 3.0883 | 3.2102 | 4.2609 | 4.3914 | 4.5507 |
| (0.25, 0, 0.25) | 3.0558 | 3.1136 | 3.2082 | 4.2281 | 4.3905 | 4.5258 |
| (0.083, 0.25, −0.25) | 3.0625 | 3.1125 | 3.2081 | 4.2646 | 4.3965 | 4.5397 |
| (0.083, −0.25, −0.25) | 3.0622 | 3.1126 | 3.2080 | 4.2647 | 4.3964 | 4.5397 |
| (0, 0, 0.5) | 3.1367 | 3.1929 | 3.2071 | 4.2054 | 4.2145 | 4.5441 |
| (0.083, −0.25, 0.25) | 3.0656 | 3.1158 | 3.2068 | 4.2621 | 4.4027 | 4.5335 |
| (0.083, 0.25, 0.25) | 3.0657 | 3.1162 | 3.2067 | 4.2621 | 4.4025 | 4.5337 |
| (0, 0.042, 0.5) | 3.1333 | 3.1920 | 3.2058 | 4.2086 | 4.2183 | 4.5402 |
| (0.167, −0.167, 0.25) | 3.0524 | 3.0998 | 3.2056 | 4.2554 | 4.4036 | 4.5386 |
| (0.167, 0.167, 0.25) | 3.0532 | 3.1004 | 3.2054 | 4.2553 | 4.4034 | 4.5389 |
| (0.042, 0, 0.5) | 3.1326 | 3.1906 | 3.2054 | 4.2083 | 4.2182 | 4.5411 |
| (0, 0.333, 0) | 3.0709 | 3.0947 | 3.2042 | 4.2695 | 4.4745 | 4.4971 |
| (0.042, 0.042, 0.5) | 3.1293 | 3.1896 | 3.2039 | 4.2116 | 4.2220 | 4.5390 |
| (0.042, −0.042, 0.5) | 3.1293 | 3.1895 | 3.2039 | 4.2116 | 4.2220 | 4.5391 |
| (0.25, 0.083, −0.25) | 3.0304 | 3.0911 | 3.2036 | 4.2611 | 4.3905 | 4.5552 |
| (0.25, −0.083, −0.25) | 3.0303 | 3.0914 | 3.2036 | 4.2611 | 4.3905 | 4.5552 |
| (0, 0.083, 0.5) | 3.1233 | 3.1899 | 3.2027 | 4.2178 | 4.2293 | 4.5338 |
| (0.083, 0, 0.5) | 3.1206 | 3.1853 | 3.2012 | 4.2169 | 4.2286 | 4.5380 |
| (0.042, 0.083, 0.5) | 3.1195 | 3.1872 | 3.2005 | 4.2212 | 4.2330 | 4.5349 |
| (0.042, −0.083, 0.5) | 3.1194 | 3.1871 | 3.2005 | 4.2212 | 4.2330 | 4.5350 |
| (0.083, −0.042, 0.5) | 3.1174 | 3.1838 | 3.1995 | 4.2206 | 4.2324 | 4.5381 |
| (0.083, 0.042, 0.5) | 3.1176 | 3.1838 | 3.1994 | 4.2205 | 4.2324 | 4.5380 |
| (0, 0.125, 0.5) | 3.1080 | 3.1877 | 3.1990 | 4.2320 | 4.2461 | 4.5306 |
| (0.042, −0.125, 0.5) | 3.1043 | 3.1846 | 3.1966 | 4.2358 | 4.2500 | 4.5331 |
| (0.042, 0.125, 0.5) | 3.1044 | 3.1847 | 3.1965 | 4.2358 | 4.2500 | 4.5330 |
| (0.25, −0.083, 0.25) | 3.0400 | 3.1074 | 3.1964 | 4.2530 | 4.4068 | 4.5405 |
| (0.25, 0.083, 0.25) | 3.0408 | 3.1075 | 3.1963 | 4.2530 | 4.4067 | 4.5407 |
| (0.125, 0, 0.5) | 3.1016 | 3.1793 | 3.1962 | 4.2306 | 4.2442 | 4.5381 |
| (0.083, 0.083, 0.5) | 3.1082 | 3.1805 | 3.1953 | 4.2309 | 4.2437 | 4.5382 |
| (0.083, −0.083, 0.5) | 3.1080 | 3.1804 | 3.1953 | 4.2310 | 4.2437 | 4.5384 |
| (0, 0.167, 0.5) | 3.0905 | 3.1852 | 3.1951 | 4.2497 | 4.2672 | 4.5322 |
| (0.125, 0.042, 0.5) | 3.0989 | 3.1773 | 3.1942 | 4.2346 | 4.2483 | 4.5397 |
| (0.125, −0.042, 0.5) | 3.0986 | 3.1773 | 3.1942 | 4.2347 | 4.2483 | 4.5398 |
| (0, 0.333, −0.25) | 3.0555 | 3.1256 | 3.1928 | 4.2890 | 4.4153 | 4.5446 |
| (0, 0.333, 0.25) | 3.0546 | 3.1261 | 3.1927 | 4.2890 | 4.4152 | 4.5447 |
| (0.167, 0, 0.5) | 3.0779 | 3.1735 | 3.1908 | 4.2482 | 4.2635 | 4.5425 |
| (0.333, 0, 0) | 3.0395 | 3.0694 | 3.1881 | 4.2560 | 4.4751 | 4.5117 |
| (0.083, 0.333, 0) | 3.0623 | 3.0883 | 3.1864 | 4.2970 | 4.4940 | 4.5144 |
| (0.083, −0.333, 0) | 3.0618 | 3.0884 | 3.1864 | 4.2971 | 4.4941 | 4.5143 |
| (0.083, −0.167, 0.5) | 3.0760 | 3.1736 | 3.1855 | 4.2666 | 4.2833 | 4.5450 |
| (0.083, 0.167, 0.5) | 3.0762 | 3.1737 | 3.1854 | 4.2665 | 4.2833 | 4.5449 |
| (0, 0.25, 0.5) | 3.0618 | 3.1763 | 3.1842 | 4.2901 | 4.3146 | 4.5483 |
| (0.167, 0.083, 0.5) | 3.0679 | 3.1652 | 3.1828 | 4.2656 | 4.2804 | 4.5526 |
| (0.167, −0.083, 0.5) | 3.0670 | 3.1653 | 3.1828 | 4.2657 | 4.2804 | 4.5527 |
| (0, 0.417, 0) | 3.0742 | 3.1099 | 3.1826 | 4.3078 | 4.4880 | 4.5209 |
| (0.333, 0, −0.25) | 3.0198 | 3.0963 | 3.1800 | 4.2822 | 4.4069 | 4.5645 |
| (0.167, 0.25, −0.25) | 3.0220 | 3.0930 | 3.1778 | 4.3258 | 4.4400 | 4.5832 |
| (0.167, −0.25, −0.25) | 3.0205 | 3.0934 | 3.1777 | 4.3260 | 4.4399 | 4.5831 |
| (0.083, 0.333, −0.25) | 3.0444 | 3.1144 | 3.1776 | 4.3166 | 4.4321 | 4.5663 |
| (0.083, −0.333, −0.25) | 3.0434 | 3.1149 | 3.1775 | 4.3167 | 4.4320 | 4.5663 |
| (0.25, 0, 0.5) | 3.0346 | 3.1593 | 3.1763 | 4.2896 | 4.3058 | 4.5623 |
| (0, 0.5, 0) | 3.0765 | 3.1151 | 3.1752 | 4.3220 | 4.4929 | 4.5296 |
| (0.333, 0, 0.25) | 3.0147 | 3.1130 | 3.1742 | 4.2747 | 4.4214 | 4.5524 |
| (0.167, −0.25, 0.25) | 3.0200 | 3.1036 | 3.1738 | 4.3219 | 4.4499 | 4.5737 |
| (0.333, 0.083, 0) | 3.0355 | 3.0647 | 3.1736 | 4.2853 | 4.4933 | 4.5292 |
| (0.333, −0.083, 0) | 3.0355 | 3.0645 | 3.1736 | 4.2854 | 4.4932 | 4.5292 |
| (0.083, −0.25, 0.5) | 3.0469 | 3.1638 | 3.1735 | 4.3111 | 4.3336 | 4.5653 |
| (0.167, 0.25, 0.25) | 3.0210 | 3.1043 | 3.1735 | 4.3217 | 4.4497 | 4.5740 |
| (0.083, 0.25, 0.5) | 3.0472 | 3.1640 | 3.1733 | 4.3109 | 4.3336 | 4.5653 |
| (0, 0.417, −0.25) | 3.0590 | 3.1219 | 3.1710 | 4.3248 | 4.4383 | 4.5633 |
| (0, 0.417, 0.25) | 3.0585 | 3.1224 | 3.1709 | 4.3248 | 4.4382 | 4.5634 |
| (0.25, −0.167, 0.25) | 3.0049 | 3.0985 | 3.1688 | 4.3175 | 4.4510 | 4.5793 |
| (0.25, 0.167, 0.25) | 3.0064 | 3.0991 | 3.1685 | 4.3174 | 4.4510 | 4.5796 |
| (0.167, 0.167, 0.5) | 3.0384 | 3.1517 | 3.1676 | 4.3105 | 4.3255 | 4.5772 |
| (0.167, −0.167, 0.5) | 3.0371 | 3.1517 | 3.1676 | 4.3107 | 4.3255 | 4.5774 |
| (0.25, 0.083, 0.5) | 3.0255 | 3.1491 | 3.1673 | 4.3109 | 4.3259 | 4.5780 |
| (0, 0.333, 0.5) | 3.0467 | 3.1601 | 3.1672 | 4.3290 | 4.3589 | 4.5723 |
| (0.25, −0.083, 0.5) | 3.0241 | 3.1494 | 3.1672 | 4.3109 | 4.3260 | 4.5780 |
| (0.333, 0.083, −0.25) | 3.0181 | 3.0883 | 3.1671 | 4.3095 | 4.4274 | 4.5819 |
| (0.333, −0.083, −0.25) | 3.0168 | 3.0887 | 3.1671 | 4.3095 | 4.4274 | 4.5820 |
| (0.083, 0.417, 0) | 3.0667 | 3.1024 | 3.1625 | 4.3372 | 4.5100 | 4.5399 |
| (0.083, −0.417, 0) | 3.0665 | 3.1025 | 3.1624 | 4.3372 | 4.5100 | 4.5398 |
| (0.333, 0.083, 0.25) | 3.0044 | 3.1059 | 3.1608 | 4.3027 | 4.4409 | 4.5708 |
| (0.333, −0.083, 0.25) | 3.0037 | 3.1058 | 3.1608 | 4.3027 | 4.4409 | 4.5706 |
| (0.417, 0, 0) | 3.0488 | 3.0784 | 3.1594 | 4.2911 | 4.4953 | 4.5294 |
| (0.333, 0, 0.5) | 3.0090 | 3.1397 | 3.1543 | 4.3306 | 4.3442 | 4.5887 |
| (0.083, 0.417, −0.25) | 3.0577 | 3.1092 | 3.1542 | 4.3544 | 4.4569 | 4.5871 |
| (0.083, −0.417, −0.25) | 3.0570 | 3.1099 | 3.1541 | 4.3545 | 4.4568 | 4.5871 |
| (0.167, −0.25, 0.5) | 3.0118 | 3.1373 | 3.1511 | 4.3667 | 4.3839 | 4.6096 |
| (0.167, 0.25, 0.5) | 3.0129 | 3.1373 | 3.1510 | 4.3665 | 4.3840 | 4.6096 |
| (0.417, 0, −0.25) | 3.0318 | 3.0907 | 3.1507 | 4.3138 | 4.4332 | 4.5802 |
| (0.5, 0, 0) | 3.0523 | 3.0813 | 3.1490 | 4.3040 | 4.5026 | 4.5357 |
| (0.25, 0.167, 0.5) | 3.0022 | 3.1291 | 3.1480 | 4.3668 | 4.3797 | 4.6179 |
| (0.25, −0.167, 0.5) | 3.0001 | 3.1294 | 3.1478 | 4.3669 | 4.3797 | 4.6180 |
| (0.417, 0, 0.25) | 3.0187 | 3.1038 | 3.1477 | 4.3096 | 4.4413 | 4.5736 |
| (0.167, −0.333, 0) | 3.0459 | 3.0762 | 3.1469 | 4.3693 | 4.5466 | 4.5618 |
| (0.167, 0.333, 0) | 3.0465 | 3.0761 | 3.1468 | 4.3692 | 4.5466 | 4.5621 |
| (0.417, 0.083, 0) | 3.0434 | 3.0721 | 3.1428 | 4.3224 | 4.5154 | 4.5497 |
| (0.417, −0.083, 0) | 3.0435 | 3.0719 | 3.1428 | 4.3224 | 4.5154 | 4.5496 |
| (0, 0.5, 0.5) | 3.0427 | 3.1336 | 3.1403 | 4.3687 | 4.4020 | 4.5991 |

BoltzTraP2 returned 3.3050 eV for the valence band's top and 4.1015 eV for the conduction band's bottom. Their difference is a gap of 0.796 eV, against 0.784 eV in the run that relaxed the cell, which had rVV10 and other settings. A semilocal gap is too narrow, and a hybrid functional widens it by mixing in exact exchange. In separate runs in our DFT code, the dielectric-dependent hybrid of r²SCAN made this state's gap 0.782 eV wider than r²SCAN did, so for transport the two sides were moved that much further apart. That matters only for carriers that heat excites across it, and leaves the masses as they are.

A series can swing between its points, so 24 further k-points beside the edges were calculated and kept out of the fit:

| k | V1 calculated | V1 fitted | C1 calculated | C1 fitted |
| --- | --- | --- | --- | --- |
| (−0.012, −0.007, 0.014) | 3.3046 | 3.3045 | 4.1021 | 4.1022 |
| (−0.009, 0.019, −0.079) | 3.3014 | 3.3002 | 4.1056 | 4.1071 |
| (0.032, −0.047, −0.048) | 3.2990 | 3.2984 | 4.1111 | 4.1117 |
| (0.059, 0.038, −0.205) | 3.2791 | 3.2802 | 4.1348 | 4.1334 |
| (−0.012, −0.007, −0.485) | 3.2085 | 3.2076 | 4.2028 | 4.2049 |
| (−0.009, 0.019, 0.421) | 3.2284 | 3.2243 | 4.1828 | 4.1876 |
| (0.032, −0.047, 0.452) | 3.2152 | 3.2112 | 4.1969 | 4.2028 |
| (0.059, 0.038, 0.296) | 3.2580 | 3.2611 | 4.1520 | 4.1482 |
| (−0.012, 0.159, 0.014) | 3.2718 | 3.2718 | 4.1589 | 4.1588 |
| (−0.009, 0.185, −0.079) | 3.2602 | 3.2606 | 4.1774 | 4.1769 |
| (0.032, 0.12, −0.048) | 3.2828 | 3.2828 | 4.1396 | 4.1394 |
| (0.059, 0.205, −0.205) | 3.2360 | 3.2373 | 4.2156 | 4.2145 |
| (0.155, −0.007, 0.014) | 3.2700 | 3.2698 | 4.1508 | 4.1510 |
| (0.158, 0.019, −0.079) | 3.2670 | 3.2686 | 4.1578 | 4.1559 |
| (0.199, −0.047, −0.048) | 3.2476 | 3.2489 | 4.1859 | 4.1847 |
| (0.226, 0.038, −0.205) | 3.2276 | 3.2296 | 4.2187 | 4.2166 |
| (0.155, 0.159, 0.014) | 3.2331 | 3.2330 | 4.2214 | 4.2219 |
| (0.158, 0.185, −0.079) | 3.2199 | 3.2217 | 4.2473 | 4.2452 |
| (0.199, 0.12, −0.048) | 3.2286 | 3.2294 | 4.2244 | 4.2237 |
| (0.226, 0.205, −0.205) | 3.1746 | 3.1733 | 4.3320 | 4.3346 |
| (0.155, −0.174, 0.014) | 3.2272 | 3.2273 | 4.2327 | 4.2325 |
| (0.158, −0.148, −0.079) | 3.2355 | 3.2369 | 4.2185 | 4.2176 |
| (0.199, −0.214, −0.048) | 3.1888 | 3.1896 | 4.3036 | 4.2992 |
| (0.226, −0.129, −0.205) | 3.2046 | 3.2049 | 4.2671 | 4.2677 |

Over all the bands, weighted by how near each level is to its edge, the root mean square miss is 2.5 meV. The series doesn't overshoot the calculated edges.

### Valleys and band edges

A valley is a minimum of a band's distance from the gap. Minima with a barrier of under 15 meV between them count as one valley, which is placed at a point of symmetry if it holds one, and its depth is that of its lowest point. These lie within 0.3 eV of their edge. Copies are those that symmetry makes, less any that are joined in that way, and more copies or bands hold more carriers at the same energy.

| Carriers | k | Depth (eV) | Copies | Bands |
| --- | --- | --- | --- | --- |
| holes | (0, 0, 0) | 0.000 | 1 | 1 |
| holes | (0, 0, 0) | 0.120 | 1 | 1 |
| holes | (0, 0, 0.5) | 0.176 | 1 | 1 |
| holes | (0, 0.292, 0) | 0.253 | 2 | 1 |
| electrons | (0, 0, 0) | 0.000 | 1 | 1 |

The highest valence band is 0.30 eV wide among the calculated points, and the lowest conduction band 0.65 eV.

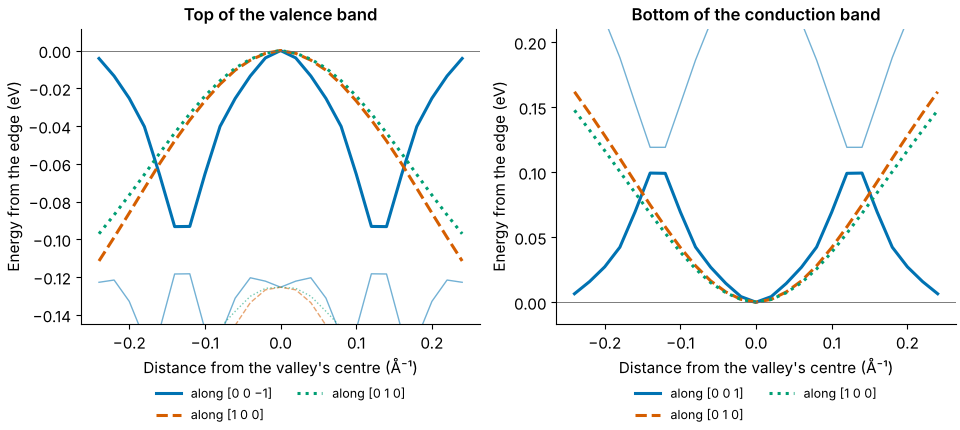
The interpolated bands of LiGaPdI4 (F2-1) near each edge, in r²SCAN, along the three principal axes of that side's conductivity. Thick lines are the band at the edge, and thin ones any of the next three that come into view. The two panels have their own scales.

The band at the holes' edge, in eV from that edge, through k = (0, 0, 0):

| Distance (Å⁻¹) | Along [0 0 −1] | Along [1 0 0] | Along [0 1 0] |
| --- | --- | --- | --- |
| −0.24 | −0.0042 | −0.1115 | −0.0971 |
| −0.22 | −0.0135 | −0.0990 | −0.0871 |
| −0.20 | −0.0253 | −0.0861 | −0.0766 |
| −0.18 | −0.0403 | −0.0730 | −0.0657 |
| −0.16 | −0.0657 | −0.0600 | −0.0545 |
| −0.14 | −0.0933 | −0.0479 | −0.0437 |
| −0.12 | −0.0932 | −0.0368 | −0.0335 |
| −0.10 | −0.0655 | −0.0267 | −0.0241 |
| −0.08 | −0.0402 | −0.0178 | −0.0160 |
| −0.06 | −0.0254 | −0.0104 | −0.0093 |
| −0.04 | −0.0135 | −0.0051 | −0.0046 |
| −0.02 | −0.0039 | −0.0015 | −0.0014 |
| 0.00 | 0.0000 | 0.0000 | 0.0000 |
| 0.02 | −0.0039 | −0.0015 | −0.0014 |
| 0.04 | −0.0135 | −0.0051 | −0.0046 |
| 0.06 | −0.0254 | −0.0104 | −0.0093 |
| 0.08 | −0.0402 | −0.0178 | −0.0160 |
| 0.10 | −0.0655 | −0.0267 | −0.0241 |
| 0.12 | −0.0932 | −0.0368 | −0.0335 |
| 0.14 | −0.0933 | −0.0479 | −0.0437 |
| 0.16 | −0.0657 | −0.0600 | −0.0545 |
| 0.18 | −0.0403 | −0.0730 | −0.0657 |
| 0.20 | −0.0253 | −0.0861 | −0.0766 |
| 0.22 | −0.0135 | −0.0990 | −0.0871 |
| 0.24 | −0.0042 | −0.1115 | −0.0971 |

Its rise is its mean move away from the gap at ±0.04 Å⁻¹, and a parabola has m/mₑ = 3.81 eV Å² × k² over that rise. These masses are the fitted series' at this one point, and the next section's average over all the warm carriers.

| Along | Rise (meV) | Mass (mₑ) |
| --- | --- | --- |
| [0 0 −1] | 13.50 | 0.45 |
| [1 0 0] | 5.10 | 1.2 |
| [0 1 0] | 4.60 | 1.3 |

The band at the electrons' edge, in eV from that edge, through k = (0, 0, 0):

| Distance (Å⁻¹) | Along [0 0 1] | Along [0 1 0] | Along [1 0 0] |
| --- | --- | --- | --- |
| −0.24 | 0.0065 | 0.1618 | 0.1476 |
| −0.22 | 0.0159 | 0.1453 | 0.1322 |
| −0.20 | 0.0272 | 0.1281 | 0.1165 |
| −0.18 | 0.0423 | 0.1105 | 0.1004 |
| −0.16 | 0.0694 | 0.0925 | 0.0842 |
| −0.14 | 0.0993 | 0.0748 | 0.0683 |
| −0.12 | 0.0991 | 0.0579 | 0.0530 |
| −0.10 | 0.0693 | 0.0420 | 0.0385 |
| −0.08 | 0.0424 | 0.0280 | 0.0256 |
| −0.06 | 0.0269 | 0.0164 | 0.0150 |
| −0.04 | 0.0145 | 0.0079 | 0.0073 |
| −0.02 | 0.0043 | 0.0022 | 0.0021 |
| 0.00 | 0.0000 | 0.0000 | 0.0000 |
| 0.02 | 0.0043 | 0.0022 | 0.0021 |
| 0.04 | 0.0145 | 0.0079 | 0.0073 |
| 0.06 | 0.0269 | 0.0164 | 0.0150 |
| 0.08 | 0.0424 | 0.0280 | 0.0256 |
| 0.10 | 0.0693 | 0.0420 | 0.0385 |
| 0.12 | 0.0991 | 0.0579 | 0.0530 |
| 0.14 | 0.0993 | 0.0748 | 0.0683 |
| 0.16 | 0.0694 | 0.0925 | 0.0842 |
| 0.18 | 0.0423 | 0.1105 | 0.1004 |
| 0.20 | 0.0272 | 0.1281 | 0.1165 |
| 0.22 | 0.0159 | 0.1453 | 0.1322 |
| 0.24 | 0.0065 | 0.1618 | 0.1476 |

Its rises and masses are found in the same way.

| Along | Rise (meV) | Mass (mₑ) |
| --- | --- | --- |
| [0 0 1] | 14.50 | 0.42 |
| [0 1 0] | 7.90 | 0.77 |
| [1 0 0] | 7.30 | 0.84 |

### Effective masses

The mass that counts for conduction averages over every valley and band that the carriers occupy. With one time τ between collisions, σ = ne²τ/m, so the calculated σ/τ and n give the tensor 1/m without any knowledge of τ.

For holes at 300 K, BoltzTraP2 returned these densities and conductivities, with σ/τ in 10¹⁶ S/(m s):

| Fermi level into the band (eV) | Holes per cm³ | xx | xy | xz | yy | yz | zz |
| --- | --- | --- | --- | --- | --- | --- | --- |
| −0.200 | 1.43×10¹⁶ | 0.0234 | 0.0000 | 0.0013 | 0.0193 | 0.0000 | 0.0544 |
| −0.180 | 3.11×10¹⁶ | 0.0506 | 0.0000 | 0.0028 | 0.0418 | 0.0001 | 0.1178 |
| −0.160 | 6.74×10¹⁶ | 0.1097 | 0.0000 | 0.0060 | 0.0907 | 0.0001 | 0.2553 |
| −0.140 | 1.46×10¹⁷ | 0.2376 | 0.0000 | 0.0130 | 0.1964 | 0.0003 | 0.5529 |
| −0.120 | 3.16×10¹⁷ | 0.5141 | 0.0000 | 0.0280 | 0.4249 | 0.0007 | 1.1964 |
| −0.100 | 6.82×10¹⁷ | 1.1102 | −0.0001 | 0.0604 | 0.9174 | 0.0015 | 2.5832 |
| −0.080 | 1.47×10¹⁸ | 2.3874 | −0.0001 | 0.1293 | 1.9720 | 0.0032 | 5.5527 |
| −0.060 | 3.14×10¹⁸ | 5.0888 | −0.0003 | 0.2735 | 4.1994 | 0.0068 | 11.8246 |
| −0.040 | 6.60×10¹⁸ | 10.6566 | −0.0008 | 0.5635 | 8.7769 | 0.0140 | 24.7137 |
| −0.020 | 1.35×10¹⁹ | 21.5942 | −0.0021 | 1.1060 | 17.7155 | 0.0280 | 49.8819 |
| 0.000 | 2.62×10¹⁹ | 41.4643 | −0.0057 | 2.0082 | 33.7663 | 0.0522 | 95.0353 |
| +0.020 | 4.79×10¹⁹ | 73.9536 | −0.0148 | 3.2928 | 59.4601 | 0.0888 | 166.8340 |
| +0.040 | 8.16×10¹⁹ | 121.4380 | −0.0350 | 4.8851 | 95.7095 | 0.1379 | 265.1890 |

Between those rows, the 1.0×10¹⁷ holes per cm³ of a net doping of 10¹⁷ have this σ/τ, in the same unit:

```
    0.1628     0.0000     0.0089
    0.0000     0.1346     0.0002
    0.0089     0.0002     0.3789
```

Dividing by ne²/mₑ = 0.2818, also in that unit, gives 1/m in 1/mₑ:

```
    0.578     0.000     0.032
    0.000     0.478     0.001
    0.032     0.001     1.345
```

Its principal masses are 0.74 along [0 0 1], 1.7 along [1 0 0] and 2.1 along [0 1 0]. The conductivity mass of grains side by side is their harmonic mean, 1.25 mₑ. The Fermi level lies 0.150 eV from the edge, inside the gap, where one parabolic band of free electrons would hold 7.64×10¹⁶ per cm³. The density-of-states mass is therefore (1.00×10¹⁷/7.64×10¹⁶)^(2/3) = 1.20 mₑ.

With four different tenths of the k-points left out of the fit, though never the two at the edges, the conductivity mass is 1.253, 1.250, 1.215 and 1.242. Its largest change, 0.035 mₑ, is taken as the error from the sampling.

For electrons at 300 K, BoltzTraP2 returned these densities and conductivities, with σ/τ in 10¹⁶ S/(m s):

| Fermi level into the band (eV) | Electrons per cm³ | xx | xy | xz | yy | yz | zz |
| --- | --- | --- | --- | --- | --- | --- | --- |
| −0.188 | 1.18×10¹⁶ | 0.0312 | 0.0000 | −0.0020 | 0.0348 | 0.0000 | 0.0555 |
| −0.168 | 2.56×10¹⁶ | 0.0677 | −0.0001 | −0.0044 | 0.0754 | 0.0000 | 0.1203 |
| −0.148 | 5.55×10¹⁶ | 0.1466 | −0.0002 | −0.0095 | 0.1633 | 0.0000 | 0.2605 |
| −0.128 | 1.20×10¹⁷ | 0.3173 | −0.0005 | −0.0207 | 0.3536 | 0.0000 | 0.5640 |
| −0.108 | 2.60×10¹⁷ | 0.6860 | −0.0010 | −0.0447 | 0.7645 | 0.0000 | 1.2192 |
| −0.088 | 5.60×10¹⁷ | 1.4784 | −0.0021 | −0.0965 | 1.6475 | 0.0001 | 2.6276 |
| −0.068 | 1.20×10¹⁸ | 3.1655 | −0.0045 | −0.2072 | 3.5276 | 0.0002 | 5.6259 |
| −0.048 | 2.54×10¹⁸ | 6.6883 | −0.0094 | −0.4407 | 7.4532 | 0.0005 | 11.8866 |
| −0.028 | 5.24×10¹⁸ | 13.7734 | −0.0189 | −0.9179 | 15.3471 | 0.0012 | 24.4814 |
| −0.008 | 1.04×10¹⁹ | 27.1225 | −0.0357 | −1.8372 | 30.2155 | 0.0030 | 48.2430 |
| +0.012 | 1.93×10¹⁹ | 49.9531 | −0.0618 | −3.4334 | 55.6294 | 0.0066 | 89.0220 |
| +0.032 | 3.31×10¹⁹ | 84.6776 | −0.0974 | −5.8081 | 94.2517 | 0.0132 | 151.2410 |
| +0.052 | 5.26×10¹⁹ | 131.7390 | −0.1418 | −8.7206 | 146.5810 | 0.0248 | 234.7420 |
| +0.072 | 7.81×10¹⁹ | 189.8100 | −0.1913 | −11.6418 | 211.2810 | 0.0435 | 333.3770 |

Between those rows, the 1.0×10¹⁷ electrons per cm³ of a net doping of 10¹⁷ have this σ/τ, in the same unit:

```
    0.2642    -0.0004    -0.0172
   -0.0004     0.2944     0.0000
   -0.0172     0.0000     0.4696
```

Dividing by ne²/mₑ = 0.2818, also in that unit, gives 1/m in 1/mₑ:

```
    0.938    -0.001    -0.061
   -0.001     1.045     0.000
   -0.061     0.000     1.666
```

Its principal masses are 0.60 along [0 0 1], 0.96 along [0 1 0] and 1.1 along [1 0 0]. The conductivity mass of grains side by side is their harmonic mean, 0.822 mₑ. The Fermi level lies 0.133 eV from the edge, inside the gap, where one parabolic band of free electrons would hold 1.45×10¹⁷ per cm³. The density-of-states mass is therefore (1.00×10¹⁷/1.45×10¹⁷)^(2/3) = 0.782 mₑ.

With four different tenths of the k-points left out of the fit, though never the two at the edges, the conductivity mass is 0.8266, 0.8229, 0.7951 and 0.8162. Its largest change, 0.027 mₑ, is taken as the error from the sampling. BoltzTraP2's four fits and sums, for both carriers, took 26 s on 4 CPUs (AMD EPYC).

Hotter carriers reach further from the edge, where a band is no longer a parabola and other valleys begin:

| Carriers | T (K) | Lightest | Middle | Heaviest | Conductivity mass | Density-of-states mass |
| --- | --- | --- | --- | --- | --- | --- |
| holes | 300 | 0.743 | 1.73 | 2.09 | 1.25 | 1.20 |
| holes | 600 | 1.38 | 2.57 | 3.48 | 2.14 | 1.59 |
| holes | 900 | 2.43 | 3.88 | 5.53 | 3.53 | 1.97 |
| electrons | 300 | 0.598 | 0.957 | 1.07 | 0.822 | 0.782 |
| electrons | 600 | 0.746 | 1.12 | 1.26 | 0.992 | 0.878 |
| electrons | 900 | 0.968 | 1.35 | 1.50 | 1.23 | 0.979 |

### The undoped crystal

A band holds carriers as N = 2(m kT/2πħ²)^(3/2) levels at its edge would, with m the density-of-states mass above. Heat then excites nᵢ = √(N_c N_v) exp(−E_g/2kT) of each kind. The gap is 0.796 + 0.782 = 1.578 eV, with the correction from the dielectric-dependent hybrid of r²SCAN, and is kept at its value for atoms at rest. Hybrids differ in how much exact exchange they mix in, and so in the gap. In the calculation of this polymorph's optics, HSE06 widens it by 1.210 − 0.784 = 0.426 eV. That would multiply nᵢ at 300 K by exp((0.782 − 0.426) eV/2kT), which is about 980, and shows how uncertain nᵢ is.

| T (K) | N_c (per cm³) | N_v (per cm³) | E_g/2kT | nᵢ (per cm³) | Fermi level above the valence top (eV) |
| --- | --- | --- | --- | --- | --- |
| 300 | 1.74×10¹⁹ | 3.29×10¹⁹ | 30.53 | 1.32×10⁶ | 0.798 |
| 600 | 5.84×10¹⁹ | 1.42×10²⁰ | 15.26 | 2.14×10¹³ | 0.812 |
| 900 | 1.26×10²⁰ | 3.62×10²⁰ | 10.18 | 8.13×10¹⁵ | 0.830 |

### The Hall effect

With one kind of carrier alone, a Hall measurement gives n/r in place of the carriers' density n. With one time between collisions, the factor r is 1 for a single parabolic band, and departs from it where bands are warped or where light and heavy carriers conduct together. The sums were taken on a mesh of 63×63×21. For each carrier, S is the sum of v²(−∂f/∂E) along an axis, in 1/mₑ, and A is that of the slopes times the band's curvature in the plane of two axes, in 1/mₑ². For a field along axis 3, r₃ = A₁₂/(S₁S₂), and likewise for the others. None is given where the carriers would have to move along an axis with a mass over 3, since they would hop. A time that changes with energy would raise r. The fit and these sums took 19 s on 16 CPUs (AMD EPYC).

For holes, axes 1, 2 and 3 lie along [0 0 −1], [−1 0 0] and [0 −1 0].

| T (K) | Per cm³ | S₁ | S₂ | S₃ | A₂₃ | A₁₃ | A₁₂ | r₁ | r₂ | r₃ |
| --- | --- | --- | --- | --- | --- | --- | --- | --- | --- | --- |
| 300 | 10¹⁷ | 1.346 | 0.5764 | 0.4776 | 0.2552 | 0.6847 | 0.8029 | 0.93 | 1.07 | 1.03 |
| 300 | 10¹⁹ | 1.323 | 0.5699 | 0.4695 | 0.2459 | 0.6644 | 0.7823 | 0.92 | 1.07 | 1.04 |
| 300 | 10²⁰ | 1.109 | 0.5181 | 0.4044 | 0.1756 | 0.5018 | 0.6162 | 0.84 | 1.12 | 1.07 |
| 600 | 10¹⁷ | 0.7222 | 0.3890 | 0.2874 | 0.09906 | 0.2942 | 0.3680 | 0.89 | 1.42 | 1.31 |
| 600 | 10¹⁹ | 0.7122 | 0.3860 | 0.2844 | 0.09658 | 0.2880 | 0.3610 | 0.88 | 1.42 | 1.31 |
| 600 | 10²⁰ | 0.6319 | 0.3614 | 0.2600 | 0.07741 | 0.2393 | 0.3061 | 0.82 | 1.46 | 1.34 |
| 900 | 10¹⁷ | 0.4109 | 0.2579 | 0.1809 | 0.04175 | 0.1405 | 0.1819 | 0.89 | 1.89 | 1.72 |
| 900 | 10¹⁹ | 0.4077 | 0.2566 | 0.1799 | 0.04109 | 0.1388 | 0.1799 | 0.89 | 1.89 | 1.72 |
| 900 | 10²⁰ | 0.3801 | 0.2458 | 0.1707 | 0.03563 | 0.1244 | 0.1627 | 0.85 | 1.92 | 1.74 |

For electrons, axes 1, 2 and 3 lie along [0 0 1], [0 1 0] and [1 0 0].

| T (K) | Per cm³ | S₁ | S₂ | S₃ | A₂₃ | A₁₃ | A₁₂ | r₁ | r₂ | r₃ |
| --- | --- | --- | --- | --- | --- | --- | --- | --- | --- | --- |
| 300 | 10¹⁷ | 1.672 | 1.045 | 0.9322 | 0.9021 | 1.559 | 1.772 | 0.93 | 1.00 | 1.01 |
| 300 | 10¹⁹ | 1.656 | 1.034 | 0.9223 | 0.8722 | 1.527 | 1.740 | 0.91 | 1.00 | 1.02 |
| 300 | 10²⁰ | 1.452 | 0.9373 | 0.8373 | 0.6214 | 1.214 | 1.417 | 0.79 | 1.00 | 1.04 |
| 600 | 10¹⁷ | 1.340 | 0.8916 | 0.7935 | 0.5024 | 1.097 | 1.292 | 0.71 | 1.03 | 1.08 |
| 600 | 10¹⁹ | 1.323 | 0.8840 | 0.7866 | 0.4824 | 1.074 | 1.268 | 0.69 | 1.03 | 1.08 |
| 600 | 10²⁰ | 1.179 | 0.8214 | 0.7295 | 0.3200 | 0.8850 | 1.070 | 0.53 | 1.03 | 1.10 |
| 900 | 10¹⁷ | 1.033 | 0.7426 | 0.6648 | 0.2076 | 0.7494 | 0.9079 | 0.42 | 1.09 | 1.18 |
| 900 | 10¹⁹ | 1.022 | 0.7377 | 0.6605 | 0.1971 | 0.7371 | 0.8946 | 0.40 | 1.09 | 1.19 |
| 900 | 10²⁰ | 0.9373 | 0.6971 | 0.6251 | 0.1121 | 0.6384 | 0.7865 | 0.26 | 1.09 | 1.20 |

### Limits

A mass's error bar is its largest change when a tenth of the k-points is left out of the fit. That covers the sampling alone, and not the functional or the model. Spin–orbit coupling is left out of F2-1, though heavy elements make up much of a band edge in the run that relaxed the cell, so that side's mass is uncertain. No Boltzmann mobility is given. It would need the static permittivity and the elastic constants of this cell from DFT. Whether the crystal can be doped is a question for its defects.

## Thermoelectric transport in LiGaPdI4 (F2-1)

The bands are VASP's, in r²SCAN, with a Hubbard U where the polymorph has one.

The values are those of state F2-1, which stands for the polymorph. The bands, and any rates of scattering, are those of the calculation of the carriers.

### From the bands alone

The Seebeck coefficient S is the mean entropy that a carrier takes with it, over its charge. It depends on how the time between collisions changes with energy, and not on its size, so with few carriers, all of one kind, the bands nearly settle it. Rigid bands are filled to each doping. Two simple models show how much it hangs on the scattering: one time for all carriers, and a rate in proportion to the density of states, as sound waves give. σ/τ is the conductivity for each second of that one time. A mean S is tr(σS)/tr σ, in which each direction counts by its conductivity, so off-diagonal terms can put it outside the three entries shown. The second model's rate can turn the sign of S, which is that model's doing and no prediction. Where heat excites about as many carriers as the doping gives, electrons and holes cancel in S, which then hangs on the gap and on the ratio of their times.

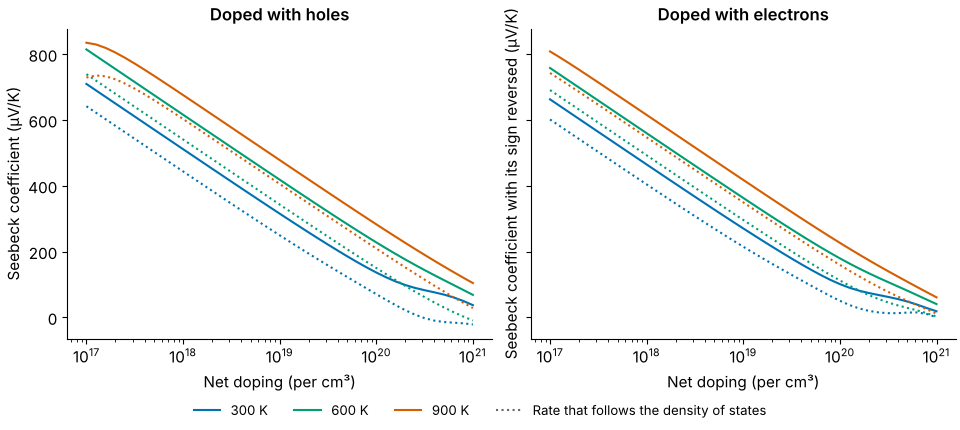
The Seebeck coefficient of LiGaPdI4 (F2-1) from its bands alone, for grains side by side. Solid lines give every carrier the same time between collisions, and dotted ones a rate of scattering in proportion to the density of states.

With holes, BoltzTraP2's sums give the following, with S in μV/K:

| T (K) | Net doping per cm³ | Fermi level into the band (eV) | S xx | S yy | S zz | Mean S | Mean S in the second model | σ/τ (S/(m s)) |
| --- | --- | --- | --- | --- | --- | --- | --- | --- |
| 300 | 10¹⁷ | −0.150 | +722 | +711 | +704 | +710 | +642 | 2.25×10¹⁵ |
| 300 | 3×10¹⁷ | −0.121 | +628 | +616 | +609 | +615 | +547 | 6.76×10¹⁵ |
| 300 | 10¹⁸ | −0.090 | +524 | +513 | +506 | +511 | +444 | 2.25×10¹⁶ |
| 300 | 3×10¹⁸ | −0.061 | +430 | +419 | +411 | +417 | +350 | 6.73×10¹⁶ |
| 300 | 10¹⁹ | −0.028 | +329 | +317 | +309 | +315 | +250 | 2.22×10¹⁷ |
| 300 | 3×10¹⁹ | +0.004 | +241 | +228 | +218 | +225 | +162 | 6.44×10¹⁷ |
| 300 | 10²⁰ | +0.048 | +157 | +143 | +124 | +136 | +71 | 1.91×10¹⁸ |
| 300 | 3×10²⁰ | +0.102 | +104 | +90 | +69 | +84 | 0 | 4.17×10¹⁸ |
| 300 | 10²¹ | +0.178 | +43 | +39 | +32 | +37 | −22 | 8.49×10¹⁸ |
| 600 | 10¹⁷ | −0.375 | +834 | +820 | +801 | +814 | +739 | 1.31×10¹⁵ |
| 600 | 3×10¹⁷ | −0.318 | +740 | +726 | +707 | +720 | +645 | 3.94×10¹⁵ |
| 600 | 10¹⁸ | −0.256 | +636 | +622 | +603 | +616 | +541 | 1.31×10¹⁶ |
| 600 | 3×10¹⁸ | −0.199 | +542 | +528 | +508 | +522 | +446 | 3.93×10¹⁶ |
| 600 | 10¹⁹ | −0.136 | +439 | +425 | +405 | +419 | +343 | 1.30×10¹⁷ |
| 600 | 3×10¹⁹ | −0.078 | +346 | +332 | +312 | +326 | +250 | 3.81×10¹⁷ |
| 600 | 10²⁰ | −0.010 | +248 | +234 | +214 | +228 | +150 | 1.18×10¹⁸ |
| 600 | 3×10²⁰ | +0.059 | +165 | +154 | +133 | +147 | +65 | 2.94×10¹⁸ |
| 600 | 10²¹ | +0.152 | +81 | +75 | +56 | +68 | −10 | 6.34×10¹⁸ |
| 900 | 10¹⁷ | −0.635 | +855 | +828 | +825 | +835 | +729 | 8.19×10¹⁴ |
| 900 | 3×10¹⁷ | −0.550 | +792 | +783 | +761 | +776 | +699 | 2.40×10¹⁵ |
| 900 | 10¹⁸ | −0.457 | +693 | +686 | +661 | +676 | +603 | 7.98×10¹⁵ |
| 900 | 3×10¹⁸ | −0.372 | +598 | +592 | +567 | +582 | +509 | 2.39×10¹⁶ |
| 900 | 10¹⁹ | −0.278 | +495 | +488 | +464 | +478 | +406 | 7.93×10¹⁶ |
| 900 | 3×10¹⁹ | −0.192 | +401 | +394 | +369 | +384 | +311 | 2.35×10¹⁷ |
| 900 | 10²⁰ | −0.095 | +299 | +293 | +268 | +283 | +209 | 7.48×10¹⁷ |
| 900 | 3×10²⁰ | −0.002 | +209 | +205 | +179 | +194 | +119 | 2.00×10¹⁸ |
| 900 | 10²¹ | +0.114 | +116 | +119 | +88 | +104 | +28 | 4.82×10¹⁸ |

With four different tenths of the k-points left out of the fit, the mean S at 300 K and 10¹⁹ holes per cm³ is +315.5, +314.6, +310.6 and +313.8.

With electrons, BoltzTraP2's sums give the following, with S in μV/K:

| T (K) | Net doping per cm³ | Fermi level into the band (eV) | S xx | S yy | S zz | Mean S | Mean S in the second model | σ/τ (S/(m s)) |
| --- | --- | --- | --- | --- | --- | --- | --- | --- |
| 300 | 10¹⁷ | −0.133 | −664 | −664 | −662 | −663 | −602 | 3.43×10¹⁵ |
| 300 | 3×10¹⁷ | −0.105 | −569 | −569 | −567 | −568 | −507 | 1.03×10¹⁶ |
| 300 | 10¹⁸ | −0.073 | −466 | −466 | −464 | −465 | −404 | 3.42×10¹⁶ |
| 300 | 3×10¹⁸ | −0.044 | −372 | −372 | −370 | −371 | −312 | 1.02×10¹⁷ |
| 300 | 10¹⁹ | −0.010 | −271 | −271 | −269 | −270 | −215 | 3.39×10¹⁷ |
| 300 | 3×10¹⁹ | +0.028 | −185 | −185 | −181 | −183 | −133 | 9.99×10¹⁷ |
| 300 | 10²⁰ | +0.086 | −106 | −107 | −94 | −101 | −50 | 3.03×10¹⁸ |
| 300 | 3×10²⁰ | +0.167 | −65 | −67 | −60 | −63 | −13 | 7.23×10¹⁸ |
| 300 | 10²¹ | +0.308 | −27 | −20 | −10 | −18 | 0 | 1.62×10¹⁹ |
| 600 | 10¹⁷ | −0.329 | −764 | −764 | −751 | −758 | −691 | 2.84×10¹⁵ |
| 600 | 3×10¹⁷ | −0.272 | −669 | −669 | −656 | −663 | −596 | 8.52×10¹⁵ |
| 600 | 10¹⁸ | −0.210 | −566 | −566 | −552 | −560 | −493 | 2.84×10¹⁶ |
| 600 | 3×10¹⁸ | −0.153 | −471 | −471 | −458 | −465 | −398 | 8.50×10¹⁶ |
| 600 | 10¹⁹ | −0.089 | −369 | −369 | −355 | −363 | −296 | 2.81×10¹⁷ |
| 600 | 3×10¹⁹ | −0.027 | −278 | −278 | −264 | −272 | −205 | 8.26×10¹⁷ |
| 600 | 10²⁰ | +0.052 | −186 | −186 | −170 | −179 | −112 | 2.56×10¹⁸ |
| 600 | 3×10²⁰ | +0.145 | −118 | −115 | −101 | −110 | −47 | 6.53×10¹⁸ |
| 600 | 10²¹ | +0.297 | −55 | −47 | −23 | −40 | −2 | 1.47×10¹⁹ |
| 900 | 10¹⁷ | −0.553 | −818 | −817 | −796 | −808 | −743 | 2.31×10¹⁵ |
| 900 | 3×10¹⁷ | −0.469 | −729 | −726 | −706 | −718 | −651 | 6.88×10¹⁵ |
| 900 | 10¹⁸ | −0.375 | −626 | −623 | −603 | −615 | −547 | 2.29×10¹⁶ |
| 900 | 3×10¹⁸ | −0.290 | −531 | −529 | −509 | −521 | −453 | 6.86×10¹⁶ |
| 900 | 10¹⁹ | −0.195 | −428 | −425 | −406 | −418 | −350 | 2.27×10¹⁷ |
| 900 | 3×10¹⁹ | −0.107 | −335 | −332 | −312 | −325 | −257 | 6.71×10¹⁷ |
| 900 | 10²⁰ | −0.002 | −238 | −234 | −213 | −226 | −159 | 2.12×10¹⁸ |
| 900 | 3×10²⁰ | +0.110 | −156 | −152 | −129 | −144 | −81 | 5.58×10¹⁸ |
| 900 | 10²¹ | +0.277 | −78 | −71 | −36 | −61 | −11 | 1.29×10¹⁹ |

With four different tenths of the k-points left out of the fit, the mean S at 300 K and 10¹⁹ electrons per cm³ is −271.3, −270.3, −265.1 and −269.3.

### Limits

The error bar on a Seebeck coefficient from the bands alone is its largest change when a tenth of the k-points is left out of the fit. That covers the sampling alone, and not the functional or the model. Spin–orbit coupling is left out of F2-1, though heavy elements make up much of a band edge in the run that relaxed the cell, so that side's mass is uncertain. No power factor is given. It would need the static permittivity and the elastic constants of this cell from DFT. The bands are taken as rigid, and as they are at 0 K. Whether the crystal can be doped so far, or survives these temperatures, isn't decided here.
